# Simulated properties of Au5I4Cl, polymorph S531

The nominal charges in Au5I4Cl are Au +1, I -1 and Cl -1. A structure search gave the polymorphs and their orderings their names. “The learned potential” is the interatomic potential of that search. Our DFT code, like VASP, is a plane-wave DFT code. These logs supplement a report on the compound, whose other calculations supply the inputs that aren't derived here.

S531, an ordered state, as relaxed in r²SCAN+rVV10 with no U, in fractional coordinates:
Cmm2; a 5.941, b 6.092, c 34.100, α 90.0, β 90.0, γ 90.0
Au 4d 0.751 0.000 0.498
Au 4d 0.251 0.000 0.709
Au 4d 0.750 0.000 0.897
Au 4d 0.251 0.000 0.105
Au 4e 0.500 0.251 0.290
I 2a 0.000 0.000 0.562
I 2b 0.500 0.000 0.645
I 2a 0.000 0.000 0.772
I 2a 0.000 0.000 0.959
I 2b 0.500 0.000 0.042
I 2b 0.500 0.000 0.227
I 2b 0.500 0.000 0.434
I 2a 0.000 0.000 0.353
Cl 2b 0.500 0.000 0.843
Cl 2a 0.000 0.000 0.159
Au has 2 I/Cl at 2.37–2.63 Å.
By those neighbours, the Au polyhedra share corners with one another and form chains. All the bonds between cations and anions together form chains.

A calculation below may use another cell or other axes, or relax the structure again.

## Charges and bonding of Au5I4Cl in polymorph S531

It is one ordered structure, in space group Cmm2.

Bader's analysis divides space at the surfaces across which the electron density has no gradient, so that each nucleus has a basin. The basins were found in the density of all electrons, rebuilt from the projector-augmented waves, with the weights of Yu and Trinkle in critic2. The smooth valence density was then added up in them, since a grid can't resolve the cusps at the nuclei.

The cell has 20 atoms, and these vectors in Å, which fix the axes x, y and z and all fractional coordinates: a₁ = (2.9703, -3.0462, 0.0000); a₂ = (2.9703, 3.0462, 0.0000); a₃ = (0.0000, 0.0000, 34.1001). The density is that of r²SCAN+rVV10 in VASP at 600 eV, on a 6×6×1 mesh of k-points, and is tabulated on a grid of 64×64×500 points.

```
       N       E                     dE             d eps       ncg     rms          rms(c)
DAV:   1    -0.702307373309E+03   -0.70231E+03   -0.61020E+00  5688   0.275E+01    0.150E+01
DAV:   2    -0.702197407301E+03    0.10997E+00   -0.57057E-01  6352   0.725E+00    0.828E+00
DAV:   3    -0.702182371029E+03    0.15036E-01   -0.23161E-01  7080   0.331E+00    0.159E+00
DAV:   4    -0.702182643371E+03   -0.27234E-03   -0.57555E-02  6824   0.206E+00    0.832E-01
DAV:   5    -0.702182930737E+03   -0.28737E-03   -0.62963E-03  7248   0.528E-01    0.321E-01
DAV:   6    -0.702182785145E+03    0.14559E-03   -0.80545E-04  5704   0.168E-01    0.222E-01
DAV:   7    -0.702182791770E+03   -0.66253E-05   -0.47765E-04  5912   0.914E-02    0.753E-02
DAV:   8    -0.702182794983E+03   -0.32133E-05   -0.83285E-05  4856   0.531E-02    0.404E-02
DAV:   9    -0.702182795857E+03   -0.87386E-06   -0.79494E-06  2712   0.227E-02
   1 F= -.70218280E+03 E0= -.70218280E+03  d E =-.497888E-90
```

This is critic2's table, with the atoms in order of atomic number. Volumes are in bohr³, each of 0.14818 Å³. The last column has the valence electrons in each basin, and the columns cp, ncp and mult, which label the sites, aren't used. Nor are Pop and Lap, the sums of the whole density and its Laplacian, which the cusps spoil.

```
* Integrated atomic properties
# Integrable properties 1 to 4
# Id   cp   ncp   Name  Z   mult     Volume            Pop             Lap          electrons
  1    1    1      Cl   17  --   1.86348327E+02  1.77404297E+01 -7.00852686E-03  7.35819031E+00
  2    2    2      Cl   17  --   1.82941036E+02  1.75216108E+01  1.88832916E+00  7.35853848E+00
  3    3    3      I    53  --   2.74654782E+02  7.47259839E+01 -7.82881083E+00  7.04148717E+00
  4    4    4      I    53  --   2.74652713E+02  5.17718129E+01  7.93847363E+00  7.04124006E+00
  5    5    5      I    53  --   2.69765258E+02  1.26729194E+02 -3.57677056E+00  7.02397492E+00
  6    6    6      I    53  --   2.69726142E+02  5.26867953E+01  5.86325864E-01  7.00904724E+00
  7    7    7      I    53  --   2.70087024E+02  1.38685755E+02 -9.55104499E-01  7.01116392E+00
  8    8    8      I    53  --   2.63360981E+02  5.26311975E+01 -7.45413031E-01  7.01834025E+00
  9    9    9      I    53  --   2.70036942E+02  6.77489806E+01  6.04842860E+00  7.03766177E+00
  10   10   10     I    53  --   2.68827769E+02  5.17392945E+01 -6.43054401E+00  7.03696569E+00
  11   11   11     Au   79  --   1.64056177E+02  2.74310177E+02 -6.18760998E-02  1.89607330E+01
  12   12   11     Au   79  --   1.64056177E+02  2.74310177E+02 -6.18761002E-02  1.89607330E+01
  13   13   12     Au   79  --   1.63868322E+02  8.09135393E+01 -1.38136776E-01  1.89574100E+01
  14   14   12     Au   79  --   1.63868322E+02  8.09135393E+01 -1.38136775E-01  1.89574100E+01
  15   15   13     Au   79  --   1.63421899E+02  7.97783134E+01  2.16107520E+00  1.88263005E+01
  16   16   13     Au   79  --   1.63421899E+02  7.97783134E+01  2.16107520E+00  1.88263005E+01
  17   17   14     Au   79  --   1.63032770E+02  7.86982946E+01 -6.63160154E-01  1.88274260E+01
  18   18   14     Au   79  --   1.63032770E+02  7.86982946E+01 -6.63160154E-01  1.88274260E+01
  19   19   15     Au   79  --   1.62623826E+02  1.44055438E+02  2.43144933E-01  1.89598276E+01
  20   20   15     Au   79  --   1.62623826E+02  1.44055438E+02  2.43144931E-01  1.89598276E+01
------------------------------------------------------------------------------------------------
  Sum                            4.16440696E+03  1.96749258E+03  1.67593717E-10  2.60000004E+02
```

critic2 took 6.2 s, reading the grids included, with 16 threads (AMD EPYC).

The basins hold 260.000 of the cell's 260 valence electrons, and fill 617.10 of its 617.10 Å³. An atom's charge is the valence count that the calculation gives it, less the electrons N in its basin. Its radius is that of a sphere of the basin's volume.

| Site | Atoms | Fractional position | Valence | N | Charge (e) | Volume (Å³) | Radius (Å) |
| --- | --- | --- | --- | --- | --- | --- | --- |
| Au1 | 2 | 0.751 0.751 0.502 | 19 | 18.961 | +0.039 | 24.31 | 1.80 |
| Au2 | 2 | 0.251 0.251 0.291 | 19 | 18.957 | +0.043 | 24.28 | 1.80 |
| Au3 | 2 | 0.750 0.750 0.103 | 19 | 18.826 | +0.174 | 24.22 | 1.79 |
| Au4 | 2 | 0.251 0.251 0.895 | 19 | 18.827 | +0.173 | 24.16 | 1.79 |
| Au5 | 2 | 0.751 0.249 0.710 | 19 | 18.960 | +0.040 | 24.10 | 1.79 |
| I1 | 1 | 0.000 0.000 0.438 | 7 | 7.042 | -0.042 | 40.70 | 2.13 |
| I2 | 1 | 0.500 0.500 0.355 | 7 | 7.041 | -0.041 | 40.70 | 2.13 |
| I3 | 1 | 0.000 0.000 0.228 | 7 | 7.024 | -0.024 | 39.98 | 2.12 |
| I4 | 1 | 0.000 0.000 0.041 | 7 | 7.009 | -0.009 | 39.97 | 2.12 |
| I5 | 1 | 0.500 0.500 0.958 | 7 | 7.011 | -0.011 | 40.02 | 2.12 |
| I6 | 1 | 0.500 0.500 0.773 | 7 | 7.018 | -0.018 | 39.03 | 2.10 |
| I7 | 1 | 0.500 0.500 0.566 | 7 | 7.038 | -0.038 | 40.02 | 2.12 |
| I8 | 1 | 0.000 0.000 0.647 | 7 | 7.037 | -0.037 | 39.84 | 2.12 |
| Cl1 | 1 | 0.500 0.500 0.157 | 7 | 7.358 | -0.358 | 27.61 | 1.88 |
| Cl2 | 1 | 0.000 0.000 0.841 | 7 | 7.359 | -0.359 | 27.11 | 1.86 |

For an error bar the charges were found again in r²SCAN with lighter settings: 500 eV, a 3×3×1 mesh, a grid of 54×54×432 points and no rVV10.

```
* Integrated atomic properties
# Integrable properties 1 to 4
# Id   cp   ncp   Name  Z   mult     Volume            Pop             Lap          electrons
  1    1    1      Cl   17  --   1.86520248E+02  2.50331566E+01 -9.89428661E-01  7.36094649E+00
  2    2    2      Cl   17  --   1.83098451E+02  1.75396859E+01 -1.88204836E-01  7.36159350E+00
  3    3    3      I    53  --   2.74999285E+02  5.31477338E+01  2.04454097E-02  7.04783754E+00
  4    4    4      I    53  --   2.75002717E+02  5.26052479E+01 -6.28252658E-03  7.04764103E+00
  5    5    5      I    53  --   2.70233963E+02  5.24325423E+01  1.23668415E-01  7.03319072E+00
  6    6    6      I    53  --   2.70063458E+02  5.24124855E+01  1.79213419E-01  7.01481910E+00
  7    7    7      I    53  --   2.70417280E+02  6.27276185E+01 -3.33610677E-01  7.01693221E+00
  8    8    8      I    53  --   2.63828323E+02  6.44920877E+01  5.35073809E-01  7.02769497E+00
  9    9    9      I    53  --   2.70406145E+02  5.30268613E+01  4.05067791E-01  7.04492619E+00
  10   10   10     I    53  --   2.69183435E+02  5.22839008E+01 -7.25906399E-02  7.04401611E+00
  11   11   11     Au   79  --   1.63698996E+02  7.18743593E+01  4.01077663E-02  1.89540224E+01
  12   12   11     Au   79  --   1.63698996E+02  7.18743593E+01  4.01077661E-02  1.89540224E+01
  13   13   12     Au   79  --   1.63529992E+02  7.18890858E+01  3.66693738E-02  1.89511291E+01
  14   14   12     Au   79  --   1.63529992E+02  7.18890858E+01  3.66693744E-02  1.89511291E+01
  15   15   13     Au   79  --   1.63099621E+02  7.14983927E+01  4.78025427E-01  1.88205326E+01
  16   16   13     Au   79  --   1.63099621E+02  7.14983927E+01  4.78025427E-01  1.88205326E+01
  17   17   14     Au   79  --   1.62722271E+02  7.15628402E+01 -2.15465480E-01  1.88215742E+01
  18   18   14     Au   79  --   1.62722271E+02  7.15628402E+01 -2.15465480E-01  1.88215742E+01
  19   19   15     Au   79  --   1.62275948E+02  7.18006860E+01 -1.76012839E-01  1.89529528E+01
  20   20   15     Au   79  --   1.62275948E+02  7.18006860E+01 -1.76012839E-01  1.89529528E+01
------------------------------------------------------------------------------------------------
  Sum                            4.16440696E+03  1.20295205E+03 -1.30912781E-11  2.60000020E+02
```

critic2 took 4.4 s, reading the grids included, with 16 threads (AMD EPYC).

Then they were found with those settings in the hybrid HSE06.

```
       N       E                     dE             d eps       ncg     rms          rms(c)
DAV:   1    -0.344414543527E+02   -0.34441E+02   -0.42359E+00  1876   0.232E+01    0.131E+01
DAV:   2    -0.345137627374E+02   -0.72308E-01   -0.41197E-01  2008   0.284E+00    0.108E+01
DAV:   3    -0.345138793251E+02   -0.11659E-03   -0.27613E-02  2076   0.106E+00    0.792E+00
DAV:   4    -0.345124824700E+02    0.13969E-02   -0.34608E-03  1144   0.502E-01    0.566E+00
DAV:   5    -0.345128114174E+02   -0.32895E-03   -0.75810E-03  1228   0.369E-01    0.433E+00
DAV:   6    -0.345133783530E+02   -0.56694E-03   -0.11441E-03   800   0.284E-01    0.334E+00
DAV:   7    -0.345137318293E+02   -0.35348E-03   -0.82156E-04   656   0.264E-01    0.249E+00
DAV:   8    -0.345139745677E+02   -0.24274E-03   -0.66894E-04   640   0.292E-01    0.193E+00
DAV:   9    -0.345141493033E+02   -0.17474E-03   -0.61773E-04   640   0.232E-01    0.149E+00
DAV:  10    -0.345142686297E+02   -0.11933E-03   -0.46584E-04   640   0.248E-01    0.112E+00
DAV:  11    -0.345143508206E+02   -0.82191E-04   -0.37949E-04   640   0.187E-01    0.901E-01
DAV:  12    -0.345144054766E+02   -0.54656E-04   -0.27050E-04   640   0.185E-01    0.664E-01
DAV:  13    -0.345144408421E+02   -0.35365E-04   -0.20080E-04   640   0.145E-01    0.549E-01
DAV:  14    -0.345144640336E+02   -0.23191E-04   -0.14253E-04   640   0.128E-01
   1 F= -.34514464E+02 E0= -.34514464E+02  d E =-.532468E-84
```

```
* Integrated atomic properties
# Integrable properties 1 to 4
# Id   cp   ncp   Name  Z   mult     Volume            Pop             Lap          electrons
  1    1    1      Cl   17  --   1.87213898E+02  2.50416817E+01 -8.72799841E-01  7.37025192E+00
  2    2    2      Cl   17  --   1.83770889E+02  1.75484251E+01 -2.00392246E-01  7.37081631E+00
  3    3    3      I    53  --   2.75459066E+02  5.31580409E+01  4.60636722E-02  7.05805460E+00
  4    4    4      I    53  --   2.75497807E+02  5.26162274E+01  3.78824374E-03  7.05849472E+00
  5    5    5      I    53  --   2.70595290E+02  5.24432974E+01  1.54033359E-01  7.04304870E+00
  6    6    6      I    53  --   2.70594628E+02  5.24235627E+01  1.95941919E-01  7.02690172E+00
  7    7    7      I    53  --   2.70897721E+02  6.27381330E+01 -1.71311728E-01  7.02803809E+00
  8    8    8      I    53  --   2.64230784E+02  6.45040489E+01  7.68552726E-01  7.03879801E+00
  9    9    9      I    53  --   2.70876863E+02  5.30376027E+01  3.69512023E-01  7.05554267E+00
  10   10   10     I    53  --   2.69684547E+02  5.22956059E+01 -8.38502391E-02  7.05525515E+00
  11   11   11     Au   79  --   1.63217534E+02  7.18640680E+01  2.53258343E-02  1.89432233E+01
  12   12   11     Au   79  --   1.63217537E+02  7.18640682E+01  2.53257407E-02  1.89432233E+01
  13   13   12     Au   79  --   1.63054337E+02  7.18789878E+01 -2.94450135E-02  1.89405072E+01
  14   14   12     Au   79  --   1.63054343E+02  7.18789878E+01 -2.94467028E-02  1.89405071E+01
  15   15   13     Au   79  --   1.62554527E+02  7.14878344E+01  3.64953173E-01  1.88104924E+01
  16   16   13     Au   79  --   1.62554518E+02  7.14878343E+01  3.64946879E-01  1.88104926E+01
  17   17   14     Au   79  --   1.62175874E+02  7.15521905E+01 -3.27179841E-01  1.88112577E+01
  18   18   14     Au   79  --   1.62175876E+02  7.15521902E+01 -3.27190141E-01  1.88112575E+01
  19   19   15     Au   79  --   1.61790462E+02  7.17901652E+01 -1.38415427E-01  1.89419287E+01
  20   20   15     Au   79  --   1.61790459E+02  7.17901652E+01 -1.38412390E-01  1.89419286E+01
------------------------------------------------------------------------------------------------
  Sum                            4.16440696E+03  1.20295312E+03  3.22555871E-12  2.60000020E+02
```

The error bar is the root of the sum of the squares of the two changes in each element's mean. It covers the settings and the choice between these two functionals, and not the choice of how to divide space.

| Element | First run (e) | Lighter settings (e) | HSE06 (e) | ± |
| --- | --- | --- | --- | --- |
| Au | +0.094 | +0.100 | +0.111 | 0.012 |
| I | -0.027 | -0.035 | -0.046 | 0.013 |
| Cl | -0.358 | -0.361 | -0.371 | 0.010 |

Hirshfeld's rule divides space otherwise. It shares the density at each point among the atoms in proportion to their free, neutral densities, and usually gives smaller charges. Here it was applied to the smooth valence density of the first run.

```
* Integrated atomic properties
# Integrable properties 1 to 4
# Id   cp   ncp   Name  Z   mult     Volume            Pop             Lap          electrons
  1    1    1      Cl   17  --   1.69091855E+02  1.74949274E+01 -1.80541197E-01  7.11297893E+00
  2    2    2      Cl   17  --   1.66004469E+02  1.72755580E+01 -1.84134417E-01  7.11272899E+00
  3    3    3      I    53  --   2.72277631E+02  7.47284738E+01  5.07555381E-01  7.06231797E+00
  4    4    4      I    53  --   2.72266429E+02  5.17746516E+01  5.23024169E-01  7.06245111E+00
  5    5    5      I    53  --   2.71650191E+02  1.26753584E+02  5.98427277E-01  7.06719556E+00
  6    6    6      I    53  --   2.68458660E+02  5.27091092E+01  5.85302607E-01  7.05138493E+00
  7    7    7      I    53  --   2.68703763E+02  1.38707229E+02  5.53579922E-01  7.05255112E+00
  8    8    8      I    53  --   2.65596346E+02  5.26572248E+01  6.32176662E-01  7.06334956E+00
  9    9    9      I    53  --   2.67935091E+02  6.77540528E+01  5.15486951E-01  7.06120322E+00
  10   10   10     I    53  --   2.66774081E+02  5.17426975E+01  5.24247911E-01  7.05881485E+00
  11   11   11     Au   79  --   1.66289019E+02  2.74306572E+02 -5.11399868E-01  1.89387390E+01
  12   12   11     Au   79  --   1.66289019E+02  2.74306572E+02 -5.11399867E-01  1.89387390E+01
  13   13   12     Au   79  --   1.66254252E+02  8.09112315E+01 -5.08972728E-01  1.89366651E+01
  14   14   12     Au   79  --   1.66254252E+02  8.09112315E+01 -5.08972728E-01  1.89366651E+01
  15   15   13     Au   79  --   1.70556971E+02  7.98786294E+01 -2.53593893E-01  1.89163045E+01
  16   16   13     Au   79  --   1.70556971E+02  7.98786294E+01 -2.53593893E-01  1.89163045E+01
  17   17   14     Au   79  --   1.69985690E+02  7.87984463E+01 -2.40845254E-01  1.89172867E+01
  18   18   14     Au   79  --   1.69985690E+02  7.87984463E+01 -2.40845254E-01  1.89172867E+01
  19   19   15     Au   79  --   1.64738291E+02  1.44052655E+02 -5.22750859E-01  1.89385185E+01
  20   20   15     Au   79  --   1.64738291E+02  1.44052655E+02 -5.22750859E-01  1.89385185E+01
------------------------------------------------------------------------------------------------
  Sum                            4.16440696E+03  1.96749258E+03  6.27920602E-08  2.60000004E+02
```

critic2 took 8.3 s, reading the grids included, with 16 threads (AMD EPYC).

| Element | Valence | Mean N | Hirshfeld charge (e) | Bader charge (e) |
| --- | --- | --- | --- | --- |
| Au | 19 | 18.930 | +0.070 | +0.094 |
| I | 7 | 7.060 | -0.060 | -0.027 |
| Cl | 7 | 7.113 | -0.113 | -0.358 |

The nominal charges are oxidation states that were assumed with the composition, and not calculated, so they need not be this structure's. Against them the mean Bader charges are Au +0.09 for +1 (9%), I -0.03 for -1 (3%) and Cl -0.36 for -1 (36%).

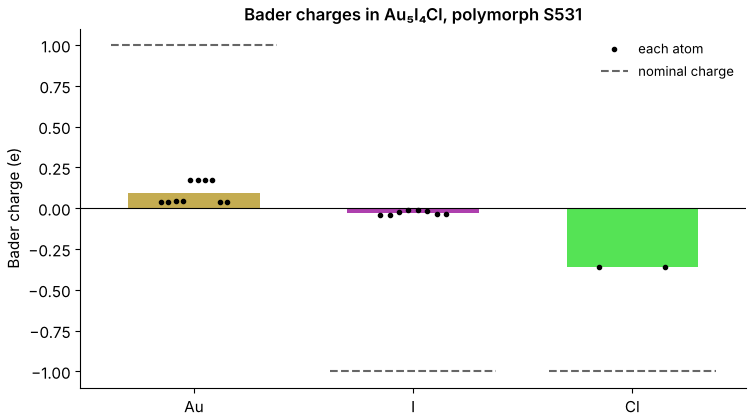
The Bader charge of each atom (dots) and each element's mean (bars), with the assumed nominal charges (dashed).

Neighbours are pairs with no third atom in the sphere that they span, and within 1.2 times either atom's nearest distance, with each distance scaled by the two covalent radii. A contact with under a fifth of the density of the densest one between the same elements is left out, as is one whose line dips twice. Along each pair's straight line the density of all electrons was interpolated, and its least value found. That lies close to the bond critical point of an unbent bond. It is low where closed shells touch, and higher where electrons are shared. Its place divides the distance into two radii.

| Pair | Distance (Å) | In the cell | Least density (e/Å³) | First radius (Å) | Second radius (Å) |
| --- | --- | --- | --- | --- | --- |
| Au4–Cl2 | 2.367 | 2 | 0.608 | 1.18 | 1.18 |
| Au3–Cl1 | 2.368 | 2 | 0.607 | 1.18 | 1.18 |
| Au3–I4 | 2.599 | 2 | 0.544 | 1.27 | 1.33 |
| Au4–I5 | 2.600 | 2 | 0.543 | 1.27 | 1.33 |
| Au2–I3 | 2.628 | 2 | 0.514 | 1.29 | 1.34 |
| Au5–I6 | 2.629 | 2 | 0.514 | 1.29 | 1.34 |
| Au1–I7 | 2.630 | 2 | 0.514 | 1.29 | 1.34 |
| Au1–I1 | 2.631 | 2 | 0.511 | 1.29 | 1.34 |
| Au2–I2 | 2.631 | 2 | 0.512 | 1.29 | 1.34 |
| Au5–I8 | 2.631 | 2 | 0.513 | 1.29 | 1.34 |
| Au2–Au2 | 2.960 | 1 | 0.243 | 1.48 | 1.48 |
| Au1–Au1 | 2.963 | 1 | 0.242 | 1.48 | 1.48 |
| Au4–Au4 | 2.963 | 1 | 0.244 | 1.48 | 1.48 |
| Au3–Au3 | 2.970 | 1 | 0.230 | 1.49 | 1.49 |
| Au5–Au5 | 2.970 | 2 | 0.234 | 1.49 | 1.49 |
| Au3–Au3 | 2.971 | 1 | 0.241 | 1.49 | 1.49 |
| Au1–Au1 | 2.978 | 1 | 0.236 | 1.49 | 1.49 |
| Au4–Au4 | 2.978 | 1 | 0.226 | 1.49 | 1.49 |
| Au2–Au2 | 2.981 | 1 | 0.234 | 1.49 | 1.49 |
| Au5–Au5 | 3.030 | 1 | 0.215 | 1.51 | 1.51 |
| Au1–Au1 | 3.046 | 2 | 0.201 | 1.52 | 1.52 |
| Au2–Au2 | 3.046 | 2 | 0.201 | 1.52 | 1.52 |
| Au3–Au3 | 3.046 | 2 | 0.201 | 1.52 | 1.52 |
| Au4–Au4 | 3.046 | 2 | 0.201 | 1.52 | 1.52 |
| Au5–Au5 | 3.062 | 1 | 0.204 | 1.53 | 1.53 |

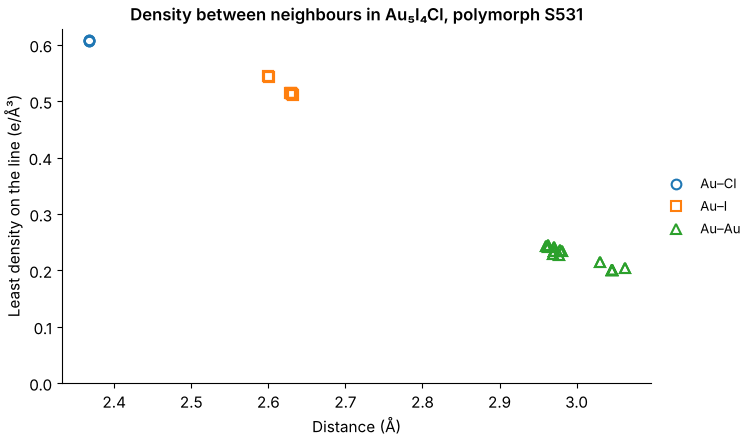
The least electron density on the straight line between each pair of neighbours, against their distance.

This is the density in e/Å³ along the densest contact of each pair of elements, against the share of the way from the first atom to the second.

| Share | Au–Cl, 2.37 Å | Au–I, 2.60 Å | Au–Au, 2.96 Å |
| --- | --- | --- | --- |
| 0.15 | 38.9 | 27 | 17.8 |
| 0.20 | 14.8 | 11.1 | 7.45 |
| 0.25 | 7.24 | 5.05 | 3.14 |
| 0.30 | 3.49 | 2.33 | 1.39 |
| 0.35 | 1.74 | 1.19 | 0.687 |
| 0.40 | 0.982 | 0.738 | 0.394 |
| 0.45 | 0.682 | 0.573 | 0.276 |
| 0.50 | 0.608 | 0.546 | 0.244 |
| 0.55 | 0.671 | 0.6 | 0.276 |
| 0.60 | 0.838 | 0.726 | 0.394 |
| 0.65 | 1.11 | 0.965 | 0.687 |
| 0.70 | 1.47 | 1.54 | 1.39 |
| 0.75 | 1.84 | 3.42 | 3.14 |
| 0.80 | 2.43 | 10.1 | 7.45 |
| 0.85 | 6.81 | 27.8 | 17.8 |

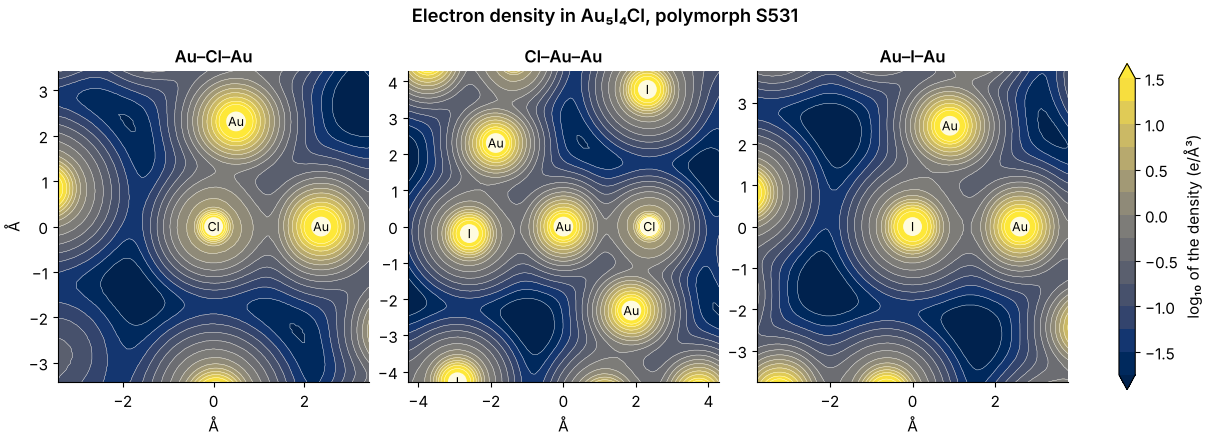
The density of all electrons in planes through Au–Cl–Au, Cl–Au–Au and Au–I–Au, with contours a quarter of a decade apart. Atoms within 0.35 Å of a plane are labelled.

The electron localisation function, ELF, is near 1 where electrons pair, 0.5 in a uniform gas, and near 0 between closed shells. It was found from the smooth valence orbitals on a grid of 28×28×210 points, so it is only qualitative near a nucleus, and means nothing inside the cores. These are its values along the same lines.

| Share | Au–Cl | Au–I | Au–Au |
| --- | --- | --- | --- |
| 0.25 | 0.58 | 0.53 | 0.54 |
| 0.30 | 0.48 | 0.41 | 0.43 |
| 0.35 | 0.34 | 0.29 | 0.32 |
| 0.40 | 0.23 | 0.24 | 0.24 |
| 0.45 | 0.20 | 0.32 | 0.19 |
| 0.50 | 0.30 | 0.50 | 0.17 |
| 0.55 | 0.53 | 0.68 | 0.19 |
| 0.60 | 0.73 | 0.77 | 0.24 |
| 0.65 | 0.82 | 0.80 | 0.32 |
| 0.70 | 0.83 | 0.79 | 0.43 |
| 0.75 | 0.79 | 0.74 | 0.54 |

| Pair | Mean ELF where the density is least |
| --- | --- |
| Au–Cl | 0.30 |
| Au–I | 0.45 |
| Au–Au | 0.15 |

Its maxima above 0.6 that lie over 0.45 Å from every nucleus mark bonding pairs, lone pairs, or the closed outer shell of an anion or a cation. One this close to a heavy atom can lie inside its core. In a void with almost no density the function is unreliable. Those over 0.5 Å beyond the nearest atom's covalent radius aren't listed. This is the highest beside each site.

| Nearest site | ELF | Fractional position | Distance (Å) | Next nearest | Its distance (Å) |
| --- | --- | --- | --- | --- | --- |
| I4 | 0.94 | 0.143 0.821 0.033 | 1.02 | Au3 | 2.92 |
| I5 | 0.93 | 0.643 0.321 0.967 | 1.03 | Au4 | 2.97 |
| I2 | 0.93 | 0.679 0.357 0.362 | 1.01 | Au2 | 2.94 |
| I3 | 0.93 | 0.821 0.143 0.219 | 1.03 | Cl1 | 2.95 |
| I6 | 0.93 | 0.357 0.321 0.781 | 1.00 | Cl2 | 2.88 |
| I7 | 0.93 | 0.357 0.679 0.571 | 1.00 | Au1 | 2.91 |
| I8 | 0.93 | 0.143 0.179 0.638 | 1.01 | Au5 | 2.98 |
| I1 | 0.93 | 0.179 0.857 0.433 | 1.00 | Au1 | 2.89 |
| Cl1 | 0.92 | 0.393 0.607 0.167 | 0.73 | Au3 | 2.70 |
| Cl2 | 0.92 | 0.857 0.107 0.833 | 0.81 | Au4 | 2.63 |
| Au3 | 0.64 | 0.250 0.357 0.110 | 0.50 | Cl1 | 2.03 |
| Au4 | 0.64 | 0.786 0.857 0.890 | 0.51 | Cl2 | 2.00 |
| Au2 | 0.64 | 0.143 0.250 0.286 | 0.50 | I3 | 2.32 |
| Au5 | 0.64 | 0.750 0.143 0.705 | 0.48 | I8 | 2.33 |
| Au1 | 0.64 | 0.250 0.143 0.495 | 0.51 | I1 | 2.29 |

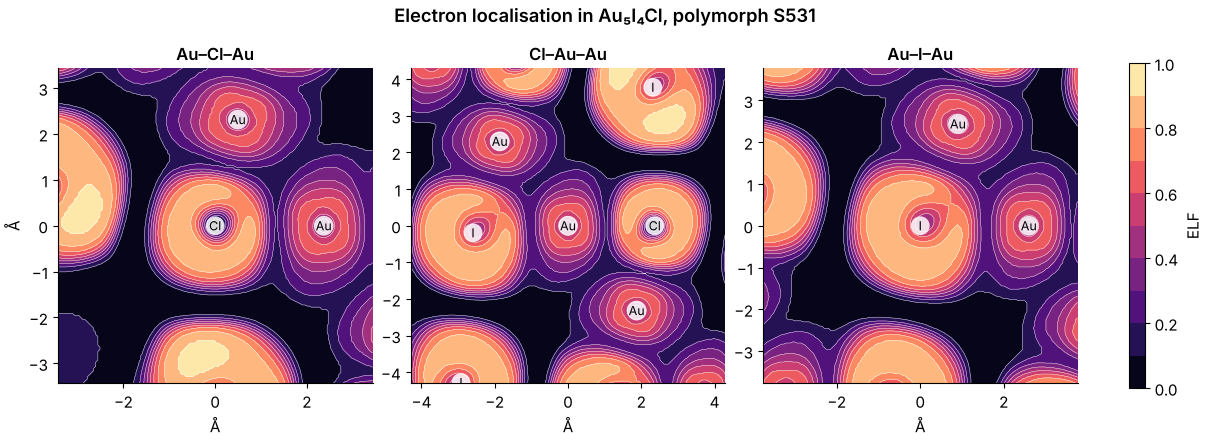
The electron localisation function of the valence electrons in planes through Au–Cl–Au, Cl–Au–Au and Au–I–Au. Atoms within 0.35 Å of a plane are labelled, and values inside their cores mean nothing. Any specks or ragged edges where the density is low are numerical noise.

VASP averages an electron's electrostatic energy in the smooth density over a small sphere round each nucleus. Between atoms of one element, a lower energy tends to bind the core electrons more tightly. It isn't a core level, which also feels exchange and correlation, and the true shape of the atom's own shells inside its sphere. So calculated core levels can split by more or less. These are VASP's values in eV, with the atoms in order of atomic number.

```
 average (electrostatic) potential at core
       1-151.1817       2-151.2036       3 -97.2441       4 -97.2392       5 -97.2225
       6 -98.1085       7 -98.1024       8 -97.2806       9 -97.2753      10 -97.2962
      11 -95.2974      12 -95.2974      13 -95.2837      14 -95.2837      15 -95.9987
      16 -95.9987      17 -95.9978      18 -95.9978      19 -95.3040      20 -95.3040
```

| Site | Energy at the core (eV) | Below the element's mean (eV) | Madelung potential of the Bader charges (V) | Of the nominal charges (V) |
| --- | --- | --- | --- | --- |
| Au1 | -95.297 | -0.28 | -1.40 | -2.86 |
| Au2 | -95.284 | -0.29 | -1.50 | -2.85 |
| Au3 | -95.999 | +0.42 | +0.84 | -6.03 |
| Au4 | -95.998 | +0.42 | +0.87 | -5.99 |
| Au5 | -95.304 | -0.27 | -1.36 | -2.99 |
| I1 | -97.244 | -0.23 | -1.02 | +7.46 |
| I2 | -97.239 | -0.23 | -1.04 | +7.46 |
| I3 | -97.222 | -0.25 | -1.23 | +7.70 |
| I4 | -98.109 | +0.64 | +4.00 | +4.70 |
| I5 | -98.102 | +0.63 | +4.02 | +4.70 |
| I6 | -97.281 | -0.19 | -1.14 | +7.80 |
| I7 | -97.275 | -0.20 | -0.95 | +7.54 |
| I8 | -97.296 | -0.17 | -0.93 | +7.52 |
| Cl1 | -151.182 | -0.01 | +2.58 | +7.71 |
| Cl2 | -151.204 | +0.01 | +2.66 | +7.82 |

The Madelung potentials are Ewald sums over point charges at the other nuclei. A higher one binds electrons more tightly, but it leaves out the atom's own charge and the shapes of its neighbours, so it need not follow small shifts. Their energy, E = ½ Σ qV, is -0.04 eV per atom with the Bader charges and -2.80 with the nominal ones.

## Thermal expansion and heat capacity of polymorph S531

The phonons here are calculated in the learned interatomic potential that was used for the structure search.

A harmonic crystal doesn't expand. A real one does because its frequencies change with strain, so that straining it can lower the phonons' free energy at the cost of some elastic energy. Two routes are taken. The first expands to first order about the static structure, which gives every direction. The second finds the least of the free energy over several volumes, which also gives the bulk modulus against temperature, but it keeps the static shape of the cell at each volume. Neither includes the change of frequency that the phonons' own amplitudes bring.

### Polymorph S531

The structure (Cmm2, 20 atoms) was taken from DFT and relaxed again in the learned potential, since phonons need a structure at rest in the forces that are used. Its volume went from 30.855 to 30.123 Å³ per atom, a change of −2.4%, and the furthest that an atom moved within the cell was 0.044 Å. The conventional cell is then a = 5.959, b = 6.088 and c = 33.214 Å, with α = 90.0°, β = 90.0° and γ = 90.0°.

The force constants come from moving each of the 20 atoms of the primitive cell by ±0.02 Å along three axes, in a supercell of 1440 atoms whose shortest repeat is 37.6 Å. On a mesh of 18×18×2 wave vectors, which avoids Γ, the frequencies reach 9.65 THz and average 2.80 THz. The lowest is 0.09 THz, so none is imaginary.

The mesh's modes are spread as follows, per atom of the crystal. Each mode is divided among the elements by their shares of its kinetic energy.

| Frequency (THz) | All | Cl | I | Au |
| --- | --- | --- | --- | --- |
| 0.00 to 0.32 | 0.0127 | 0.0003 | 0.0043 | 0.0081 |
| 0.32 to 0.64 | 0.1181 | 0.0029 | 0.0398 | 0.0754 |
| 0.64 to 0.96 | 0.3873 | 0.0095 | 0.1281 | 0.2497 |
| 0.96 to 1.29 | 0.3752 | 0.0053 | 0.1007 | 0.2691 |
| 1.29 to 1.61 | 0.4079 | 0.0062 | 0.1472 | 0.2545 |
| 1.61 to 1.93 | 0.4329 | 0.0034 | 0.1806 | 0.2488 |
| 1.93 to 2.25 | 0.1454 | 0.0013 | 0.0372 | 0.1069 |
| 2.25 to 2.57 | 0.0207 | 0.0000 | 0.0010 | 0.0197 |
| 2.57 to 2.89 | 0.0772 | 0.0681 | 0.0037 | 0.0054 |
| 2.89 to 3.22 | 0.0293 | 0.0198 | 0.0086 | 0.0009 |
| 3.22 to 3.54 | 0.0664 | 0.0004 | 0.0645 | 0.0015 |
| 3.54 to 3.86 | 0.0735 | 0.0003 | 0.0692 | 0.0040 |
| 3.86 to 4.18 | 0.0583 | 0.0001 | 0.0523 | 0.0060 |
| 4.18 to 4.50 | 0.1173 | 0.0075 | 0.0846 | 0.0252 |
| 4.50 to 4.82 | 0.0781 | 0.0029 | 0.0606 | 0.0145 |
| 4.82 to 5.15 | 0.0228 | 0.0000 | 0.0101 | 0.0128 |
| 5.15 to 5.47 | 0.0590 | 0.0000 | 0.0293 | 0.0296 |
| 5.47 to 5.79 | 0.1599 | 0.0125 | 0.0964 | 0.0509 |
| 5.79 to 6.11 | 0.0802 | 0.0000 | 0.0409 | 0.0393 |
| 6.11 to 6.43 | 0.0781 | 0.0000 | 0.0384 | 0.0396 |
| 7.08 to 7.40 | 0.0043 | 0.0033 | 0.0001 | 0.0010 |
| 7.40 to 7.72 | 0.0935 | 0.0698 | 0.0022 | 0.0214 |
| 7.72 to 8.04 | 0.0022 | 0.0017 | 0.0000 | 0.0004 |
| 9.33 to 9.65 | 0.1000 | 0.0846 | 0.0003 | 0.0151 |

#### Heat capacity and entropy

With x = hν/kT, a mode adds k·x²eˣ/(eˣ − 1)² to the heat capacity, k[x/(eˣ − 1) − ln(1 − e⁻ˣ)] to the entropy, and hν/2 + kT ln(1 − e⁻ˣ) to the free energy. These are averaged over the mesh, and given per atom. The mean square frequency is 13.01 THz², which corresponds to a Debye temperature of (h/k)·√(5⟨ν²⟩/3) = 224 K.

| T (K) | Free energy (meV) | Energy (meV) | Entropy (k) | Cv (k) | Cv (J/(g K)) |
| --- | --- | --- | --- | --- | --- |
| 0 | 17.38 | 17.38 | 0.0000 | 0.0000 | 0.0000 |
| 30 | 16.46 | 18.98 | 0.9729 | 1.3715 | 0.0746 |
| 40 | 15.43 | 20.30 | 1.4107 | 1.6690 | 0.0908 |
| 50 | 14.04 | 21.83 | 1.8079 | 1.8899 | 0.1028 |
| 75 | 9.21 | 26.34 | 2.6518 | 2.2649 | 0.1233 |
| 100 | 2.73 | 31.49 | 3.3370 | 2.4913 | 0.1356 |
| 125 | −5.09 | 37.02 | 3.9093 | 2.6335 | 0.1433 |
| 150 | −14.05 | 42.80 | 4.3982 | 2.7262 | 0.1484 |
| 200 | −34.80 | 54.80 | 5.1989 | 2.8330 | 0.1542 |
| 250 | −58.62 | 67.14 | 5.8377 | 2.8887 | 0.1572 |
| 300 | −84.95 | 79.66 | 6.3675 | 2.9208 | 0.1589 |
| 350 | −113.38 | 92.29 | 6.8193 | 2.9409 | 0.1600 |
| 400 | −143.63 | 104.99 | 7.2130 | 2.9543 | 0.1608 |
| 450 | −175.47 | 117.75 | 7.5615 | 2.9636 | 0.1613 |
| 500 | −208.74 | 130.53 | 7.8741 | 2.9703 | 0.1616 |
| 600 | −279.00 | 156.17 | 8.4165 | 2.9792 | 0.1621 |
| 700 | −353.56 | 181.86 | 8.8762 | 2.9846 | 0.1624 |
| 800 | −431.80 | 207.60 | 9.2750 | 2.9881 | 0.1626 |
| 900 | −513.28 | 233.36 | 9.6271 | 2.9905 | 0.1627 |
| 1000 | −597.62 | 259.14 | 9.9422 | 2.9922 | 0.1628 |

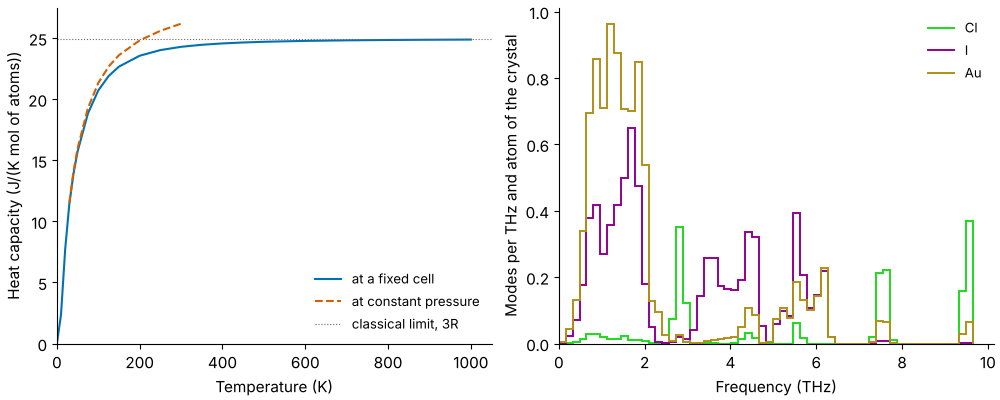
The lattice's heat capacity in S531 (left), and the density of the phonons from which it comes, divided among the elements by their shares of each mode's kinetic energy (right). The curve at constant pressure ends before the strain from warming passes 1.7% in the mean or 3% in one direction.

#### Stiffness

The cell was strained by ±0.6% in each of the six Voigt directions, with shears as engineering strains, and its atoms were relaxed each time. x, y and z are the Cartesian axes in which the conventional cell's unit vectors are a = (1.000, 0.000, 0.000), b = (0.000, −1.000, 0.000), c = (0.000, 0.000, −1.000). Stresses are in GPa, and positive in tension.

| Strain | xx | yy | zz | yz | xz | xy | Energy (meV/atom) | Largest shift (Å) |
| --- | --- | --- | --- | --- | --- | --- | --- | --- |
| +xx | 0.135 | 0.065 | 0.083 | 0.000 | 0.000 | 0.000 | 0.078 | 0.009 |
| −xx | −0.157 | −0.068 | −0.090 | 0.000 | 0.000 | 0.000 | 0.087 | 0.009 |
| +yy | 0.064 | 0.147 | 0.061 | 0.000 | 0.000 | 0.000 | 0.084 | 0.008 |
| −yy | −0.068 | −0.163 | −0.065 | 0.000 | 0.000 | 0.000 | 0.090 | 0.008 |
| +zz | 0.082 | 0.060 | 0.142 | 0.000 | 0.000 | 0.000 | 0.081 | 0.013 |
| −zz | −0.091 | −0.066 | −0.155 | 0.000 | 0.000 | 0.000 | 0.086 | 0.013 |
| +yz | 0.000 | −0.001 | −0.001 | 0.041 | 0.000 | 0.000 | 0.023 | 0.013 |
| −yz | 0.000 | −0.001 | −0.001 | −0.041 | 0.000 | 0.000 | 0.023 | 0.013 |
| +xz | −0.002 | 0.000 | −0.002 | 0.000 | 0.062 | 0.000 | 0.035 | 0.014 |
| −xz | −0.002 | 0.000 | −0.002 | 0.000 | −0.062 | 0.000 | 0.035 | 0.014 |
| +xy | 0.000 | −0.001 | 0.000 | 0.000 | 0.000 | 0.041 | 0.023 | 0.000 |
| −xy | 0.000 | −0.001 | 0.000 | 0.000 | 0.000 | −0.041 | 0.023 | 0.000 |

Each column of the stiffness is the difference between two such stresses over 0.012. So C₁₁ = (0.135 − (−0.157))/0.012 = 24.4 GPa. Making the matrix symmetric and giving it the relaxed structure's symmetry changes no entry by more than 0.1 GPa.

| C (GPa) | xx | yy | zz | yz | xz | xy |
| --- | --- | --- | --- | --- | --- | --- |
| xx | 24.4 | 11.1 | 14.5 | 0.0 | 0.0 | 0.0 |
| yy | 11.1 | 25.8 | 10.5 | 0.0 | 0.0 | 0.0 |
| zz | 14.5 | 10.5 | 24.7 | 0.0 | 0.0 | 0.0 |
| yz | 0.0 | 0.0 | 0.0 | 6.8 | 0.0 | 0.0 |
| xz | 0.0 | 0.0 | 0.0 | 0.0 | 10.4 | 0.0 |
| xy | 0.0 | 0.0 | 0.0 | 0.0 | 0.0 | 6.8 |

Its least eigenvalue is 6.8 GPa, so it resists every strain. Its inverse is the compliance S, and one over the sum of S's upper left nine entries is the static bulk modulus under even pressure, 16.3 GPa.

#### Grüneisen parameters

The force constants were calculated again in each of the twelve strained cells. A mode with eigenvector e and angular frequency ω then has γᵢ = −⟨e|∂D/∂εᵢ|e⟩/(2ω²) = −∂ln ω/∂εᵢ, where D is the dynamical matrix, and its volume parameter is the mean of γ along x, y and z. The optical modes at Γ are these. Each tensor is given the relaxed structure's symmetry, since a supercell can have less. Modes within 0.005 THz share their mean. No separate long-range electric term is added to the phonons, so the splitting of longitudinal from transverse optical modes is missing at Γ and rough near it.

| Mode | THz | Mostly | γ xx | γ yy | γ zz | γ volume |
| --- | --- | --- | --- | --- | --- | --- |
| 4 | 0.26 | Au 64% | −0.45 | 3.92 | 2.41 | 1.96 |
| 5 | 0.28 | Au 59% | −0.46 | 4.12 | 2.00 | 1.89 |
| 6 | 0.31 | Au 65% | 6.58 | −0.29 | 6.99 | 4.43 |
| 7 | 0.32 | Au 67% | 6.58 | −0.29 | 6.99 | 4.43 |
| 8 | 0.47 | Au 66% | 5.22 | 3.71 | 7.67 | 5.53 |
| 9 | 0.49 | Au 68% | 4.24 | 3.19 | 6.61 | 4.68 |
| 10 | 0.49 | Au 61% | 0.34 | 4.11 | 3.84 | 2.77 |
| 11 | 0.51 | Au 72% | 6.90 | −0.35 | 8.23 | 4.93 |
| 12 | 0.57 | Au 75% | 1.33 | 3.43 | 6.31 | 3.69 |
| 13 | 0.59 | Au 80% | 3.62 | 0.18 | 5.88 | 3.23 |
| 14 | 0.75 | Au 70% | 4.91 | 3.73 | 6.84 | 5.16 |
| 15 | 0.78 | Au 75% | 1.99 | 3.24 | 3.76 | 2.99 |
| 16 | 0.79 | I 81% | 1.99 | 3.24 | 3.76 | 2.99 |
| 17 | 0.95 | I 80% | −0.11 | 2.70 | 1.98 | 1.52 |
| 18 | 1.04 | I 69% | −0.33 | 2.71 | 2.25 | 1.54 |
| 19 | 1.09 | I 87% | 2.85 | −0.24 | 2.77 | 1.79 |
| 20 | 1.18 | I 78% | 0.08 | 2.67 | 3.33 | 2.03 |
| 21 | 1.33 | Au 70% | −1.08 | −0.49 | −0.32 | −0.63 |
| 22 | 1.34 | Au 59% | −0.65 | −1.02 | −0.38 | −0.68 |
| 23 | 1.36 | Au 62% | −0.75 | −0.38 | 0.23 | −0.30 |
| 24 | 1.39 | I 67% | −0.08 | −0.76 | 0.68 | −0.05 |
| 25 | 1.47 | I 64% | −0.45 | −0.35 | 1.00 | 0.07 |
| 26 | 1.48 | I 67% | −0.45 | −0.35 | 1.00 | 0.07 |
| 27 | 1.55 | Au 73% | −0.82 | −0.47 | −0.03 | −0.44 |
| 28 | 1.60 | Au 83% | 0.67 | 9.75 | 0.34 | 3.59 |
| 29 | 1.60 | Au 69% | −0.15 | −0.40 | 0.58 | 0.01 |
| 30 | 1.89 | Au 100% | 0.14 | 10.34 | −0.29 | 3.40 |
| 31 | 1.89 | Au 100% | 0.12 | 10.24 | −0.20 | 3.39 |
| 32 | 1.91 | Au 86% | 10.05 | 0.40 | 0.00 | 3.48 |
| 33 | 1.94 | Au 83% | 9.94 | 0.49 | 0.38 | 3.60 |
| 34 | 2.00 | Au 100% | −0.01 | 9.43 | −0.15 | 3.09 |
| 35 | 2.01 | Au 100% | 0.01 | 9.33 | −0.10 | 3.08 |
| 36 | 2.07 | Au 85% | 8.02 | 0.14 | −0.12 | 2.68 |
| 37 | 2.12 | Au 84% | 7.92 | 0.19 | 0.44 | 2.85 |
| 38 | 2.34 | Au 100% | 9.39 | 0.26 | −0.07 | 3.19 |
| 39 | 2.68 | Cl 83% | −0.01 | 0.46 | 1.76 | 0.74 |
| 40 | 2.70 | Cl 80% | −0.28 | 0.24 | 1.02 | 0.33 |
| 41 | 3.11 | I 100% | −1.36 | −0.74 | 0.77 | −0.44 |
| 42 | 3.15 | I 100% | −1.08 | −0.74 | 1.03 | −0.26 |
| 43 | 3.25 | I 96% | −0.65 | −0.95 | 1.16 | −0.15 |
| 44 | 4.22 | I 55% | −1.39 | −0.73 | 0.63 | −0.50 |
| 45 | 4.26 | I 56% | −1.21 | −0.74 | 0.80 | −0.38 |
| 46 | 4.70 | I 100% | 0.13 | −0.02 | 0.49 | 0.20 |
| 47 | 4.76 | I 100% | 0.25 | 0.06 | 0.64 | 0.32 |
| 48 | 4.81 | I 100% | 0.48 | 0.04 | 0.82 | 0.45 |
| 49 | 4.93 | Au 64% | −0.63 | −0.46 | 0.61 | −0.16 |
| 50 | 4.95 | Au 63% | −0.58 | −0.46 | 0.64 | −0.13 |
| 51 | 5.01 | Au 62% | −0.41 | −0.62 | 0.68 | −0.12 |
| 52 | 5.66 | I 66% | 0.47 | −0.27 | 0.44 | 0.21 |
| 53 | 5.76 | I 68% | 0.60 | −0.12 | 0.66 | 0.38 |
| 54 | 6.20 | Au 51% | 0.08 | 0.21 | 0.46 | 0.25 |
| 55 | 6.28 | Au 51% | 0.33 | 0.01 | 0.46 | 0.27 |
| 56 | 6.34 | I 50% | 0.53 | −0.11 | 0.53 | 0.32 |
| 57 | 7.32 | Cl 76% | −0.67 | −0.58 | 0.79 | −0.15 |
| 58 | 7.44 | Cl 78% | −0.66 | −0.46 | 0.93 | −0.06 |
| 59 | 9.60 | Cl 84% | 0.43 | −0.14 | 0.44 | 0.24 |
| 60 | 9.66 | Cl 84% | 0.40 | −0.16 | 0.47 | 0.24 |

Over the whole mesh, with the branches numbered by frequency at each wave vector:

| Branch | Range (THz) | Mean γ | Its standard deviation | Heat capacity at 300 K (k) | Mostly |
| --- | --- | --- | --- | --- | --- |
| 1 | 0.09 to 0.82 | 3.12 | 0.79 | 0.993 | Au 59% |
| 2 | 0.11 to 0.86 | 2.95 | 0.94 | 0.999 | Au 60% |
| 3 | 0.20 to 0.87 | 2.62 | 0.89 | 0.999 | Au 62% |
| 4 | 0.22 to 0.90 | 2.45 | 0.90 | 0.999 | Au 63% |
| 5 | 0.23 to 0.94 | 2.49 | 1.24 | 0.999 | Au 64% |
| 6 | 0.34 to 0.96 | 2.48 | 0.99 | 0.999 | Au 65% |
| 7 | 0.37 to 0.98 | 2.51 | 1.12 | 0.999 | Au 66% |
| 8 | 0.40 to 1.00 | 2.73 | 1.22 | 0.999 | Au 68% |
| 9 | 0.47 to 1.01 | 2.74 | 1.28 | 0.998 | Au 68% |
| 10 | 0.50 to 1.05 | 3.24 | 1.15 | 0.998 | Au 67% |
| 11 | 0.59 to 1.14 | 2.60 | 1.01 | 0.998 | Au 74% |
| 12 | 0.59 to 1.21 | 2.49 | 1.09 | 0.998 | Au 79% |
| 13 | 0.60 to 1.25 | 2.67 | 1.09 | 0.998 | Au 79% |
| 14 | 0.71 to 1.30 | 2.61 | 1.58 | 0.997 | Au 77% |
| 15 | 0.74 to 1.34 | 2.20 | 1.25 | 0.997 | Au 83% |
| 16 | 0.80 to 1.36 | 1.44 | 0.99 | 0.997 | Au 62% |
| 17 | 0.97 to 1.37 | 1.88 | 0.86 | 0.997 | Au 63% |
| 18 | 1.05 to 1.39 | 1.54 | 0.94 | 0.997 | Au 65% |
| 19 | 1.10 to 1.43 | 1.57 | 0.99 | 0.996 | Au 63% |
| 20 | 1.18 to 1.51 | 1.14 | 1.01 | 0.996 | Au 62% |
| 21 | 1.28 to 1.58 | 1.25 | 1.08 | 0.996 | Au 66% |
| 22 | 1.30 to 1.59 | 1.56 | 1.08 | 0.996 | Au 61% |
| 23 | 1.32 to 1.65 | 1.72 | 0.99 | 0.995 | Au 57% |
| 24 | 1.39 to 1.74 | 1.67 | 1.10 | 0.995 | Au 58% |
| 25 | 1.45 to 1.78 | 1.75 | 1.14 | 0.995 | Au 59% |
| 26 | 1.47 to 1.80 | 1.73 | 0.94 | 0.995 | Au 58% |
| 27 | 1.50 to 1.84 | 1.86 | 0.93 | 0.994 | Au 52% |
| 28 | 1.54 to 1.89 | 2.07 | 0.75 | 0.994 | Au 53% |
| 29 | 1.58 to 1.91 | 2.02 | 0.82 | 0.994 | Au 56% |
| 30 | 1.62 to 1.92 | 2.34 | 0.81 | 0.994 | Au 60% |
| 31 | 1.64 to 1.94 | 2.29 | 0.77 | 0.993 | Au 61% |
| 32 | 1.67 to 1.96 | 2.45 | 0.72 | 0.993 | Au 66% |
| 33 | 1.68 to 2.12 | 2.23 | 0.79 | 0.993 | Au 52% |
| 34 | 1.72 to 2.12 | 2.39 | 0.77 | 0.992 | Au 60% |
| 35 | 1.73 to 2.13 | 2.51 | 0.71 | 0.992 | Au 62% |
| 36 | 1.77 to 2.15 | 2.59 | 0.50 | 0.992 | Au 75% |
| 37 | 1.81 to 2.20 | 2.56 | 0.47 | 0.992 | Au 70% |
| 38 | 1.84 to 2.47 | 2.99 | 0.35 | 0.990 | Au 93% |
| 39 | 2.68 to 2.97 | 0.96 | 0.19 | 0.983 | Cl 88% |
| 40 | 2.70 to 2.99 | 0.78 | 0.14 | 0.983 | Cl 88% |
| 41 | 3.11 to 3.79 | −0.12 | 0.12 | 0.975 | I 97% |
| 42 | 3.16 to 3.82 | −0.08 | 0.10 | 0.974 | I 96% |
| 43 | 3.25 to 3.90 | −0.03 | 0.08 | 0.972 | I 94% |
| 44 | 3.87 to 4.47 | −0.05 | 0.19 | 0.964 | I 84% |
| 45 | 3.88 to 4.51 | −0.09 | 0.22 | 0.963 | I 78% |
| 46 | 3.97 to 4.68 | −0.02 | 0.19 | 0.960 | I 78% |
| 47 | 4.38 to 4.74 | −0.10 | 0.24 | 0.958 | I 71% |
| 48 | 4.40 to 4.80 | 0.02 | 0.25 | 0.957 | I 77% |
| 49 | 4.94 to 5.55 | 0.04 | 0.08 | 0.943 | I 49% |
| 50 | 4.95 to 5.57 | 0.09 | 0.08 | 0.941 | I 54% |
| 51 | 5.01 to 5.74 | 0.17 | 0.07 | 0.938 | I 57% |
| 52 | 5.53 to 5.83 | 0.22 | 0.05 | 0.935 | I 60% |
| 53 | 5.58 to 5.84 | 0.26 | 0.06 | 0.934 | I 60% |
| 54 | 5.82 to 6.20 | 0.24 | 0.02 | 0.926 | I 50% |
| 55 | 5.85 to 6.28 | 0.26 | 0.02 | 0.924 | Au 50% |
| 56 | 5.90 to 6.33 | 0.28 | 0.02 | 0.923 | Au 50% |
| 57 | 7.33 to 7.63 | −0.09 | 0.02 | 0.888 | Cl 74% |
| 58 | 7.45 to 7.74 | −0.02 | 0.02 | 0.885 | Cl 76% |
| 59 | 9.46 to 9.60 | 0.24 | 0.00 | 0.828 | Cl 85% |
| 60 | 9.48 to 9.65 | 0.25 | 0.00 | 0.827 | Cl 85% |

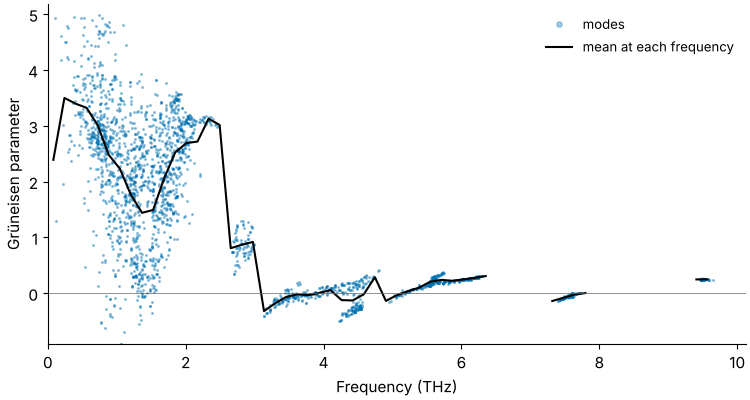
The volume Grüneisen parameters of 2,500 modes of S531 picked at random from the mesh, of which 12 lie outside the plot. A positive one softens as the crystal swells. Modes with a negative one hold 13.4% of the heat capacity at 300 K.

#### Expansion to first order

Warming at a fixed cell builds up a thermal pressure, positive in compression, whose slope with temperature is Σ c·γᵢ/V over the modes, where c is a mode's heat capacity. Letting the cell yield turns that into α = S·Σ c·γ/V. At 300 K, Cv = 2.9208 k per atom and V = 30.123 Å³ per atom, so Cv/V = 1.3387 MPa/K.

| Direction | γ, weighted by heat capacity | Thermal pressure's slope (MPa/K) | α (10⁻⁶/K) |
| --- | --- | --- | --- |
| xx | 1.884 | 2.522 | 94.61 |
| yy | 1.750 | 2.343 | 64.24 |
| zz | 0.891 | 1.193 | −34.45 |
| yz | 0.000 | 0.000 | 0.00 |
| xz | 0.000 | 0.000 | 0.00 |
| xy | 0.000 | 0.000 | 0.00 |

The first three add up to a volume coefficient of 124.4×10⁻⁶/K, and the shears are engineering strains. The tensor's principal values are −34.5, 64.2, 94.6×10⁻⁶/K. Zero-point motion alone swells the static cell by 0.42% in volume. The heat capacity at constant pressure adds T·V·α·C·α, which is 0.2278 k per atom at 300 K.

| T (K) | γ = αBV/Cv | α along a (10⁻⁶/K) | along b | along c | α volume | Volume over the static one (%) | Cp (J/(K mol of atoms)) |
| --- | --- | --- | --- | --- | --- | --- | --- |
| 30 | 2.217 | 72.56 | 45.59 | −32.66 | 85.49 | 0.546 | 11.502 |
| 40 | 2.108 | 83.64 | 54.35 | −39.08 | 98.91 | 0.639 | 14.056 |
| 50 | 2.006 | 89.10 | 58.97 | −41.47 | 106.60 | 0.742 | 15.971 |
| 75 | 1.816 | 93.73 | 63.28 | −41.37 | 115.63 | 1.021 | 19.273 |
| 100 | 1.704 | 94.66 | 64.30 | −39.60 | 119.35 | 1.316 | 21.325 |
| 125 | 1.638 | 94.83 | 64.52 | −38.09 | 121.25 | 1.617 | 22.672 |
| 150 | 1.596 | 94.82 | 64.52 | −36.99 | 122.36 | 1.921 | 23.604 |
| 200 | 1.551 | 94.73 | 64.41 | −35.63 | 123.52 | 2.536 | 24.813 |
| 250 | 1.528 | 94.66 | 64.31 | −34.89 | 124.08 | 3.156 | 25.594 |
| 300 | 1.515 | 94.61 | 64.24 | −34.45 | 124.40 | 3.777 | 26.179 |

Under 30 K the mesh is too coarse for the few modes that count. By 350 K the strain from warming has passed 1.7% in the mean or 3% in one direction, and a theory of first order gives no value.

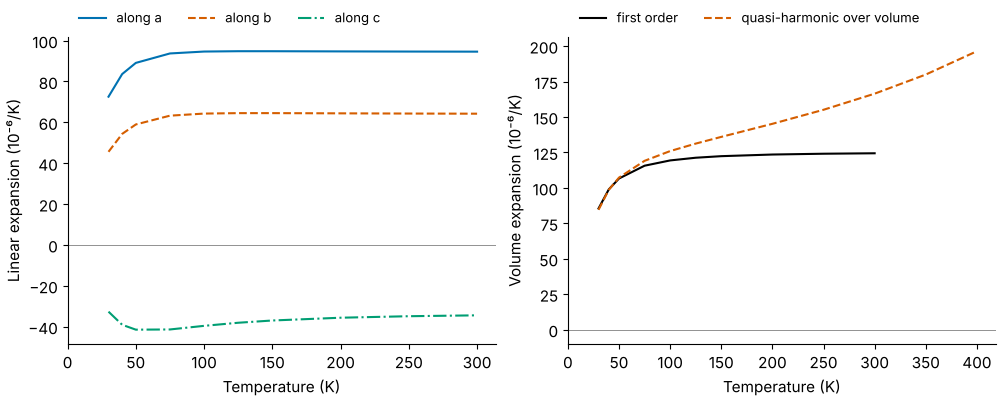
The coefficients of thermal expansion of S531, along the conventional cell's axes to first order (left) and of its volume (right). The first-order curves end before the strain from warming passes 1.7% in the mean or 3% in one direction. The quasi-harmonic curve ends where its least free energy leaves the volumes in the fit, or at 1,000 K.

#### The quasi-harmonic approximation over volume

At each of these volumes the cell's shape and the atoms were relaxed in the static potential, and the phonons were calculated again. Energies are in meV per atom, the static one being measured from the static minimum.

| Change (%) | Volume (Å³/atom) | Static energy | Static pressure (GPa) | Lowest mode (THz) | Mean (THz) | Phonons' free energy at 0 K | 300 K | 600 K | 900 K | In the fit |
| --- | --- | --- | --- | --- | --- | --- | --- | --- | --- | --- |
| −3.5 | 29.069 | 2.14 | 0.693 | 0.11 | 2.881 | 17.87 | −80.98 | −271.11 | −501.46 | yes |
| −2.0 | 29.521 | 0.66 | 0.365 | 0.10 | 2.846 | 17.65 | −82.62 | −274.38 | −506.36 | yes |
| −1.0 | 29.822 | 0.16 | 0.172 | 0.10 | 2.823 | 17.51 | −83.79 | −276.69 | −509.82 | yes |
| 0.0 | 30.123 | 0.00 | 0.000 | 0.09 | 2.801 | 17.38 | −84.95 | −279.00 | −513.27 | yes |
| 1.0 | 30.425 | 0.15 | −0.154 | 0.09 | 2.780 | 17.25 | −86.13 | −281.35 | −516.80 | yes |
| 2.0 | 30.726 | 0.57 | −0.291 | 0.08 | 2.762 | 17.14 | −87.20 | −283.47 | −519.97 | yes |
| 3.5 | 31.178 | 1.65 | −0.471 | 0.08 | 2.740 | 16.99 | −88.59 | −286.25 | −524.13 | yes |
| 5.0 | 31.630 | 3.20 | −0.625 | 0.08 | 2.716 | 16.85 | −90.22 | −289.48 | −528.97 | yes |
| 7.0 | 32.232 | 5.87 | −0.789 | 0.07 | 2.687 | 16.67 | −92.44 | −293.91 | −535.59 | yes |
| 9.5 | 32.985 | 9.96 | −0.939 | 0.10i | 2.656 | 16.47 | −95.17 | −299.19 | −543.37 | no |

Modes that are imaginary or under 0.1 THz are left out of the sums, and take their entropy with them. So the fit uses the longest run of volumes round the static one in which a real lowest mode keeps a third of its frequency, the share that is left out changes by under 0.05%, the cell relaxed, and the results lie on smooth curves.

The static energy is fitted by a third-order Birch–Murnaghan curve, which gives the calculated pressures within 0.01 GPa, and the phonons' free energy by a parabola, which misses it at 300 K by at most 0.130 meV per atom. Their sum F is least at the equilibrium volume. There B = V·∂²F/∂V², α = (∂s/∂V)/B with s the entropy, and Cp = Cv + T·V·B·α².

| T (K) | Volume (Å³/atom) | B (GPa) | α volume (10⁻⁶/K) | The same to first order | Cp (J/(K mol of atoms)) |
| --- | --- | --- | --- | --- | --- |
| 0 | 30.2512 | 16.1 | 0.0 | 0.0 | 0.000 |
| 50 | 30.3469 | 15.5 | 107.2 | 106.6 | 15.936 |
| 75 | 30.4330 | 15.1 | 119.1 | 115.6 | 19.169 |
| 100 | 30.5271 | 14.6 | 125.9 | 119.4 | 21.176 |
| 125 | 30.6252 | 14.2 | 131.2 | 121.3 | 22.489 |
| 150 | 30.7280 | 13.8 | 136.0 | 122.4 | 23.399 |
| 200 | 30.9447 | 12.9 | 145.2 | 123.5 | 24.587 |
| 250 | 31.1771 | 12.0 | 155.1 | 124.1 | 25.388 |
| 300 | 31.4286 | 11.1 | 166.4 | 124.4 | 26.042 |
| 350 | 31.7022 | 10.2 | 179.9 | none | 26.660 |
| 400 | 32.0011 | 9.2 | 196.4 | none | 27.307 |

By 450 K the least free energy has left the volumes in the fit, and no value is given.

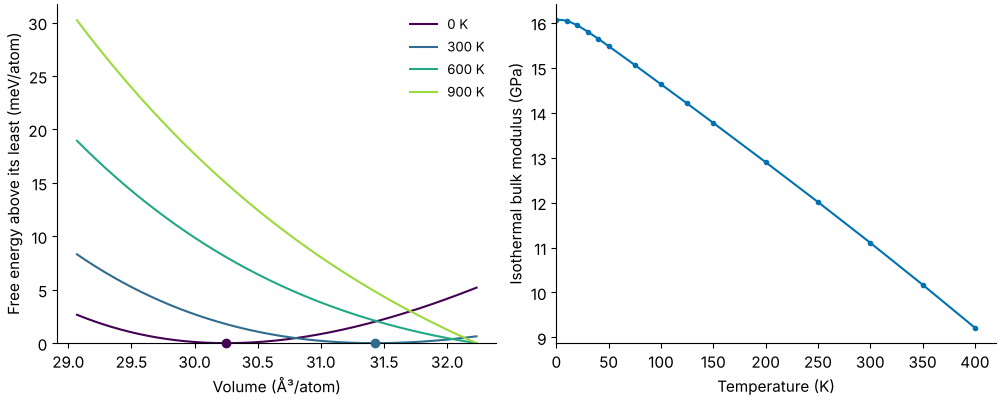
The fitted quasi-harmonic free energy of S531 against volume, each curve measured from its own lowest value, with a dot on each minimum that lies inside the range (left). The bulk modulus is the curvature at the minimum (right).

#### Error bars

The first-order calculation was repeated with a supercell of 780 atoms, a mesh of 14×14×2 and strains of ±1.0%. Its lowest mode is 0.11 THz. At 300 K the two runs give the following.

| Run | α along a (10⁻⁶/K) | along b | along c | α volume | γ = αBV/Cv | Static B (GPa) | Cp (J/(K mol of atoms)) | Entropy (J/(K mol of atoms)) |
| --- | --- | --- | --- | --- | --- | --- | --- | --- |
| Main | 94.61 | 64.24 | −34.45 | 124.40 | 1.51 | 16.30 | 26.18 | 52.94 |
| Repeated | 88.04 | 66.15 | −31.91 | 122.28 | 1.50 | 16.37 | 26.10 | 52.96 |

The fit over volume was repeated without an outer volume.

| Fit | B (GPa) | α volume (10⁻⁶/K) |
| --- | --- | --- |
| All volumes | 11.11 | 166.43 |
| Without the smallest | 11.21 | 164.74 |
| Without the largest | 11.84 | 149.48 |

| Value | Source | Arithmetic | Change |
| --- | --- | --- | --- |
| Volume expansion, first order (10⁻⁶/K) | supercell, mesh and strain | 122.28 − 124.40 | −2.12 |
| Volume expansion, first order (10⁻⁶/K) | the two theories | 166.43 − 124.40 | 42.03 |
| Volume expansion, quasi-harmonic over volume (10⁻⁶/K) | the two theories | 124.40 − 166.43 | −42.03 |
| Volume expansion, quasi-harmonic over volume (10⁻⁶/K) | the fit's range | 149.48 − 166.43 | −16.95 |
| Grüneisen parameter, αBV/Cv | supercell, mesh and strain | 1.50 − 1.51 | −0.01 |
| Grüneisen parameter, αBV/Cv | the two theories | 42.03 × 0.0122, which is BV/Cv in 10⁶ K | 0.51 |
| Cp (J/(K mol of atoms)) | supercell, mesh and strain | 26.10 − 26.18 | −0.08 |
| Cp (J/(K mol of atoms)) | the expansion's bar | 2 × 42.08/193.31 × 1.89, which is Cp − Cv; 193.31 is the sum of the principal expansions without their signs | 0.82 |
| Vibrational entropy (J/(K mol of atoms)) | supercell, mesh and strain | 52.96 − 52.94 | 0.02 |
| Static bulk modulus (GPa) | supercell, mesh and strain | 16.37 − 16.30 | 0.07 |
| Bulk modulus, quasi-harmonic over volume (GPa) | the fit's range | 11.84 − 11.11 | 0.73 |

A value's bar is the root of the sum of the squares of its changes, and at least one in the last place that is printed.

### The polymorph's values

| At 300 K | Value | Error bar | The bar covers |
| --- | --- | --- | --- |
| Volume expansion, first order (10⁻⁶/K) | 124.4 | ±42.1 | supercell, mesh and strain; the two theories |
| Volume expansion, quasi-harmonic over volume (10⁻⁶/K) | 166.4 | ±45.3 | the two theories; the fit's range |
| Grüneisen parameter, αBV/Cv | 1.51 | ±0.51 | supercell, mesh and strain; the two theories |
| Cp (J/(K mol of atoms)) | 26.18 | ±0.82 | supercell, mesh and strain; the expansion's bar |
| Vibrational entropy (J/(K mol of atoms)) | 52.94 | ±0.02 | supercell, mesh and strain |
| Static bulk modulus (GPa) | 16.3 | ±0.1 | supercell, mesh and strain |
| Bulk modulus, quasi-harmonic over volume (GPa) | 11.1 | ±0.7 | the fit's range |
| Cp (J/(g K)) | 0.171 | ±0.005 | supercell, mesh and strain; the expansion's bar |
| Debye temperature of the hot limit, from the mean square frequency (K) | 224 | not calculated | nothing |

The linear expansion of S531 at 300 K, to first order and in 10⁻⁶/K, is:

| Run | Along a | Along b | Along c | Least principal value | Middle | Greatest |
| --- | --- | --- | --- | --- | --- | --- |
| Main | 94.6 | 64.2 | −34.5 | −34.5 | 64.2 | 94.6 |
| Repeated with other settings | 88.0 | 66.1 | −31.9 | −31.9 | 66.1 | 88.0 |

As a test, six supercells were drawn from the harmonic phonons' own distribution of displacements, with zero-point motion. This is the rms force that the harmonic constants miss in them, as a share of the whole, at the first of 100, 300 and 600 K where it passes 40%. The test's supercell is smaller than the phonons', and has harmonic constants of its own. A large share need not shift an element's mean frequency much.

| T (K) | All atoms of S531 | Cl | I | Au |
| --- | --- | --- | --- | --- |
| 300 | 41% | 30% | 30% | 47% |

No bar covers anharmonicity beyond the quasi-harmonic level or the functional's error. In S531 41% of the rms force at 300 K isn't harmonic, so its values at that temperature and above are rough. No separate long-range electric term is added to the phonons, so the splitting of longitudinal from transverse optical modes is missing at Γ and rough near it. Values above room temperature assume that the phase survives.

## Thermal conductivity of the lattice of polymorph S531

The phonons here are calculated in the learned interatomic potential that was used for the structure search.

Phonons carry heat in two ways. Each mode travels as a particle until it is scattered, which gives κ = Σ c·v·v·τ/V from its heat capacity c, group velocity v and lifetime τ. Where branches lie closer together than their widths, heat also passes between them like a wave. That second part, the coherence, comes from the terms of the Green–Kubo formula that join two different branches at one wave vector, each weighted by a Lorentzian of their difference in frequency with the sum of their widths. It is negligible in simple crystals, but its share grows with temperature, and it can dominate in large or soft cells. Both need the modes' widths, and so the cubic part of the energy.

### Polymorph S531

The structure (20 atoms in the primitive cell) is at rest in the potential, and its harmonic constants come from a supercell of 1440 atoms.

#### How anharmonic it is

Six supercells were drawn at each temperature from the harmonic phonons' own distribution of displacements, with zero-point motion and without modes under 0.3 THz. The measure is the rms of the force that the harmonic constants miss, over the rms of the whole force. The test's supercell is smaller than the phonons', and has harmonic constants of its own. Perturbation theory is taken here to be rough where that passes 0.4.

| T (K) | All atoms | Cl | I | Au |
| --- | --- | --- | --- | --- |
| 100 | 0.202 | 0.186 | 0.177 | 0.221 |
| 300 | 0.410 | 0.303 | 0.302 | 0.474 |
| 600 | 0.548 | 0.436 | 0.418 | 0.619 |

#### Third-order force constants

Each atom of the primitive cell was moved by ±0.03 Å along each axis, together with each atom within 7.03 Å of it, in a supercell of 240 atoms. That took 34,416 supercells. From the force F on a third atom, Φ = −[F(+,+) − F(+,−) − F(−,+) + F(−,−)]/(4h²), where h is the step. The constants were kept for the 25,436 ordered sets of three atoms, the first in the primitive cell, that all lie within that range of one another. They should not depend on the order of the three, and averaging over the orders changed them by 0.49%. They should also sum to zero over any one atom, since moving the whole crystal costs nothing. The cut-off breaks that rule slightly, and restoring it changed them by 0.31%.

#### Widths

A mode decays into two others, or merges with one, at a rate given by the golden rule, and its width is that rate over 2π. The sum runs over a mesh of 540 wave vectors, of which 110 are distinct, with tetrahedra for the conservation of energy. Natural isotopes add a width that doesn't depend on temperature. Widths here are full widths in THz, and a lifetime is τ = 1/(2π × width). These are the optical modes at Γ. The rule fails for a mode that is wider than its frequency, and overstates the isotopes' width in a flat branch. No separate long-range electric term is added to the phonons, so the splitting of longitudinal from transverse optical modes is missing at Γ and rough near it.

| Mode | THz | Width at 100 K | 300 K | 600 K | From isotopes | Lifetime at 300 K (ps) |
| --- | --- | --- | --- | --- | --- | --- |
| 4 | 0.26 | 0.0010 | 0.0030 | 0.0060 | 0.0000 | 53.0 |
| 5 | 0.28 | 0.0012 | 0.0036 | 0.0071 | 0.0000 | 44.6 |
| 6 | 0.31 | 0.0016 | 0.0050 | 0.0100 | 0.0000 | 31.8 |
| 7 | 0.32 | 0.0019 | 0.0058 | 0.0116 | 0.0000 | 27.4 |
| 8 | 0.47 | 0.0041 | 0.0125 | 0.0250 | 0.0000 | 12.8 |
| 9 | 0.49 | 0.0037 | 0.0115 | 0.0230 | 0.0000 | 13.9 |
| 10 | 0.49 | 0.0042 | 0.0129 | 0.0258 | 0.0000 | 12.4 |
| 11 | 0.51 | 0.0015 | 0.0047 | 0.0093 | 0.0000 | 34.2 |
| 12 | 0.57 | 0.0050 | 0.0154 | 0.0308 | 0.0000 | 10.4 |
| 13 | 0.59 | 0.0048 | 0.0146 | 0.0293 | 0.0000 | 10.9 |
| 14 | 0.75 | 0.0099 | 0.0304 | 0.0609 | 0.0000 | 5.24 |
| 15 | 0.78 | 0.0126 | 0.0385 | 0.0771 | 0.0000 | 4.14 |
| 16 | 0.79 | 0.0083 | 0.0253 | 0.0508 | 0.0000 | 6.28 |
| 17 | 0.95 | 0.0080 | 0.0245 | 0.0491 | 0.0000 | 6.50 |
| 18 | 1.04 | 0.0087 | 0.0267 | 0.0536 | 0.0000 | 5.95 |
| 19 | 1.09 | 0.0075 | 0.0233 | 0.0467 | 0.0000 | 6.84 |
| 20 | 1.18 | 0.0114 | 0.0345 | 0.0690 | 0.0000 | 4.61 |
| 21 | 1.33 | 0.0022 | 0.0069 | 0.0139 | 0.0000 | 23.0 |
| 22 | 1.34 | 0.0017 | 0.0054 | 0.0108 | 0.0000 | 29.5 |
| 23 | 1.36 | 0.0032 | 0.0100 | 0.0200 | 0.0000 | 16.0 |
| 24 | 1.39 | 0.0062 | 0.0191 | 0.0382 | 0.0000 | 8.35 |
| 25 | 1.47 | 0.0042 | 0.0130 | 0.0260 | 0.0000 | 12.3 |
| 26 | 1.48 | 0.0050 | 0.0153 | 0.0307 | 0.0000 | 10.4 |
| 27 | 1.55 | 0.0017 | 0.0050 | 0.0100 | 0.0000 | 31.9 |
| 28 | 1.60 | 0.1296 | 0.3871 | 0.7739 | 0.0000 | 0.411 |
| 29 | 1.60 | 0.0039 | 0.0118 | 0.0235 | 0.0000 | 13.5 |
| 30 | 1.89 | 0.0056 | 0.0179 | 0.0359 | 0.0000 | 8.91 |
| 31 | 1.89 | 0.0057 | 0.0179 | 0.0359 | 0.0000 | 8.91 |
| 32 | 1.91 | 0.1207 | 0.3661 | 0.7332 | 0.0000 | 0.435 |
| 33 | 1.94 | 0.1381 | 0.4147 | 0.8297 | 0.0000 | 0.384 |
| 34 | 2.00 | 0.0069 | 0.0205 | 0.0410 | 0.0000 | 7.77 |
| 35 | 2.01 | 0.0069 | 0.0207 | 0.0413 | 0.0000 | 7.70 |
| 36 | 2.07 | 0.2447 | 0.7225 | 1.4428 | 0.0000 | 0.220 |
| 37 | 2.12 | 0.2336 | 0.6887 | 1.3752 | 0.0000 | 0.231 |
| 38 | 2.34 | 0.0116 | 0.0353 | 0.0706 | 0.0000 | 4.51 |
| 39 | 2.68 | 0.0187 | 0.0559 | 0.1119 | 0.0000 | 2.85 |
| 40 | 2.70 | 0.0154 | 0.0472 | 0.0946 | 0.0002 | 3.36 |
| 41 | 3.11 | 0.0347 | 0.1063 | 0.2131 | 0.0000 | 1.50 |
| 42 | 3.15 | 0.0358 | 0.1120 | 0.2251 | 0.0000 | 1.42 |
| 43 | 3.25 | 0.0298 | 0.0913 | 0.1830 | 0.0000 | 1.74 |
| 44 | 4.22 | 0.0309 | 0.1035 | 0.2093 | 0.0000 | 1.54 |
| 45 | 4.26 | 0.0192 | 0.0637 | 0.1287 | 0.0003 | 2.49 |
| 46 | 4.70 | 0.0175 | 0.0515 | 0.1028 | 0.0000 | 3.09 |
| 47 | 4.76 | 0.0208 | 0.0615 | 0.1227 | 0.0000 | 2.59 |
| 48 | 4.81 | 0.0229 | 0.0674 | 0.1345 | 0.0000 | 2.36 |
| 49 | 4.93 | 0.0674 | 0.1966 | 0.3923 | 0.0000 | 0.809 |
| 50 | 4.95 | 0.0671 | 0.1975 | 0.3942 | 0.0000 | 0.806 |
| 51 | 5.01 | 0.4212 | 1.1821 | 2.3484 | 0.0000 | 0.135 |
| 52 | 5.66 | 0.0216 | 0.0601 | 0.1192 | 0.0002 | 2.64 |
| 53 | 5.76 | 0.0146 | 0.0402 | 0.0797 | 0.0000 | 3.96 |
| 54 | 6.20 | 0.0067 | 0.0183 | 0.0362 | 0.0000 | 8.70 |
| 55 | 6.28 | 0.0060 | 0.0164 | 0.0325 | 0.0000 | 9.71 |
| 56 | 6.34 | 0.0054 | 0.0148 | 0.0293 | 0.0000 | 10.7 |
| 57 | 7.32 | 0.0172 | 0.0449 | 0.0884 | 0.0000 | 3.54 |
| 58 | 7.44 | 0.0110 | 0.0325 | 0.0650 | 0.0013 | 4.71 |
| 59 | 9.60 | 0.0023 | 0.0057 | 0.0112 | 0.0258 | 5.05 |
| 60 | 9.66 | 0.0035 | 0.0087 | 0.0170 | 0.0000 | 18.2 |

Over the whole mesh at 300 K, with the branches numbered by frequency and the means weighted by heat capacity:

| Branch | Mean THz | Heat capacity (kJ/(m³ K)) | Mean speed (km/s) | Mean width (THz) | Particle conductivity (mW/(m K)) |
| --- | --- | --- | --- | --- | --- |
| 1 | 0.61 | 22.8 | 0.430 | 0.0696 | 15.1 |
| 2 | 0.65 | 22.9 | 0.456 | 0.0728 | 22.9 |
| 3 | 0.68 | 22.9 | 0.475 | 0.0490 | 20.3 |
| 4 | 0.71 | 22.9 | 0.498 | 0.0453 | 19.3 |
| 5 | 0.73 | 22.9 | 0.498 | 0.0465 | 11.9 |
| 6 | 0.76 | 22.9 | 0.501 | 0.0433 | 13.1 |
| 7 | 0.79 | 22.9 | 0.489 | 0.0455 | 15.1 |
| 8 | 0.82 | 22.9 | 0.448 | 0.0555 | 10.3 |
| 9 | 0.84 | 22.9 | 0.441 | 0.0644 | 7.9 |
| 10 | 0.88 | 22.9 | 0.434 | 0.0843 | 7.3 |
| 11 | 0.95 | 22.9 | 0.521 | 0.0640 | 10.8 |
| 12 | 1.01 | 22.9 | 0.535 | 0.0591 | 12.6 |
| 13 | 1.04 | 22.9 | 0.499 | 0.0800 | 9.9 |
| 14 | 1.08 | 22.9 | 0.568 | 0.0920 | 11.9 |
| 15 | 1.14 | 22.9 | 0.576 | 0.1061 | 14.3 |
| 16 | 1.20 | 22.8 | 0.444 | 0.0755 | 9.7 |
| 17 | 1.24 | 22.8 | 0.388 | 0.0975 | 5.9 |
| 18 | 1.27 | 22.8 | 0.302 | 0.0968 | 4.3 |
| 19 | 1.30 | 22.8 | 0.343 | 0.0896 | 3.9 |
| 20 | 1.34 | 22.8 | 0.352 | 0.0616 | 5.0 |
| 21 | 1.38 | 22.8 | 0.346 | 0.0671 | 4.2 |
| 22 | 1.41 | 22.8 | 0.389 | 0.0809 | 3.7 |
| 23 | 1.46 | 22.8 | 0.487 | 0.0757 | 6.8 |
| 24 | 1.53 | 22.8 | 0.428 | 0.0895 | 5.7 |
| 25 | 1.57 | 22.8 | 0.422 | 0.0959 | 4.7 |
| 26 | 1.60 | 22.8 | 0.325 | 0.1056 | 2.5 |
| 27 | 1.63 | 22.8 | 0.365 | 0.1000 | 2.9 |
| 28 | 1.67 | 22.8 | 0.379 | 0.1469 | 4.1 |
| 29 | 1.69 | 22.8 | 0.443 | 0.1291 | 4.3 |
| 30 | 1.74 | 22.8 | 0.437 | 0.1367 | 3.4 |
| 31 | 1.77 | 22.8 | 0.400 | 0.1178 | 3.1 |
| 32 | 1.81 | 22.8 | 0.369 | 0.1436 | 3.1 |
| 33 | 1.85 | 22.7 | 0.436 | 0.1235 | 3.9 |
| 34 | 1.89 | 22.7 | 0.439 | 0.1343 | 3.6 |
| 35 | 1.91 | 22.7 | 0.409 | 0.1159 | 3.3 |
| 36 | 1.97 | 22.7 | 0.367 | 0.2617 | 2.0 |
| 37 | 2.00 | 22.7 | 0.338 | 0.2486 | 1.7 |
| 38 | 2.17 | 22.7 | 0.648 | 0.0841 | 6.7 |
| 39 | 2.80 | 22.5 | 0.222 | 0.0773 | 1.0 |
| 40 | 2.85 | 22.5 | 0.231 | 0.0626 | 1.3 |
| 41 | 3.45 | 22.3 | 0.534 | 0.1171 | 3.2 |
| 42 | 3.51 | 22.3 | 0.603 | 0.1175 | 4.5 |
| 43 | 3.66 | 22.3 | 0.692 | 0.1209 | 5.5 |
| 44 | 4.13 | 22.1 | 0.812 | 0.0987 | 9.2 |
| 45 | 4.22 | 22.1 | 0.697 | 0.0757 | 8.7 |
| 46 | 4.38 | 22.0 | 0.654 | 0.0723 | 7.8 |
| 47 | 4.52 | 21.9 | 0.415 | 0.0526 | 5.1 |
| 48 | 4.56 | 21.9 | 0.424 | 0.0599 | 4.9 |
| 49 | 5.27 | 21.6 | 0.677 | 0.2168 | 4.5 |
| 50 | 5.36 | 21.6 | 0.681 | 0.1836 | 4.7 |
| 51 | 5.51 | 21.5 | 0.604 | 0.1088 | 6.4 |
| 52 | 5.64 | 21.4 | 0.367 | 0.0760 | 4.2 |
| 53 | 5.70 | 21.4 | 0.466 | 0.0641 | 7.7 |
| 54 | 6.01 | 21.2 | 0.563 | 0.0391 | 9.9 |
| 55 | 6.11 | 21.2 | 0.433 | 0.0302 | 8.0 |
| 56 | 6.17 | 21.1 | 0.355 | 0.0276 | 6.2 |
| 57 | 7.50 | 20.4 | 0.188 | 0.1517 | 0.3 |
| 58 | 7.61 | 20.3 | 0.179 | 0.1706 | 0.3 |
| 59 | 9.50 | 19.0 | 0.075 | 0.8708 | 0.0 |
| 60 | 9.52 | 19.0 | 0.083 | 0.9618 | 0.1 |

The heat capacity comes to 1.34 MJ/(m³ K), and the last column to 0.405 W/(m K). The mean mode moves at 0.45 km/s and has a width of 0.12 THz, against a mean spacing between branches of 9.65/60 = 0.16 THz. Weighted by the particle conductivity, the median speed is 0.80 km/s, the median lifetime 3.8 ps and the median mean free path 2.7 nm.

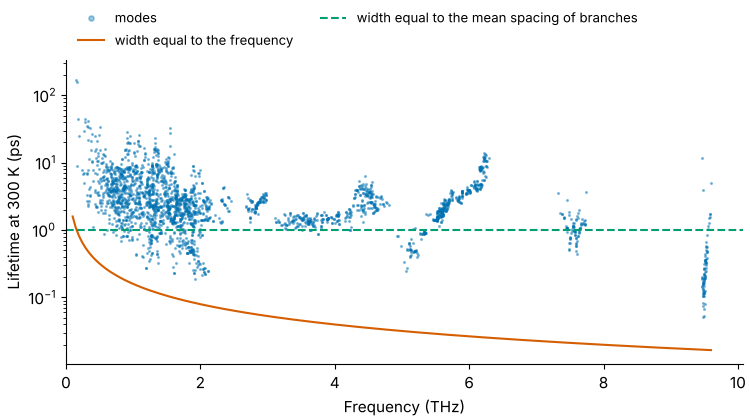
The lifetimes at 300 K of 2,500 modes of S531, picked at random from the mesh's distinct wave vectors. Modes below the dashed line overlap their neighbours, as do some above it where branches crowd. Below the solid line a mode would hardly oscillate, and none of those drawn lies there.

#### The conductivity

Conductivities are in W/(m K). x, y and z are the Cartesian axes in which the conventional cell's unit vectors are a = (1.000, 0.000, 0.000), b = (0.000, −1.000, 0.000), c = (0.000, 0.000, −1.000).

| T (K) | xx | yy | zz | yz | xz | xy | Mean as particles | Mean between branches | Mean in total | Width ÷ frequency, capped at 100%, mean by heat capacity |
| --- | --- | --- | --- | --- | --- | --- | --- | --- | --- | --- |
| 50 | 2.498 | 2.742 | 0.753 | 0.000 | 0.000 | 0.000 | 1.935 | 0.063 | 1.998 | 1.1% |
| 100 | 1.611 | 1.567 | 0.392 | 0.000 | 0.000 | 0.000 | 1.105 | 0.085 | 1.190 | 1.9% |
| 150 | 1.204 | 1.112 | 0.288 | 0.000 | 0.000 | 0.000 | 0.777 | 0.091 | 0.868 | 2.8% |
| 200 | 0.963 | 0.867 | 0.239 | 0.000 | 0.000 | 0.000 | 0.596 | 0.093 | 0.690 | 3.6% |
| 300 | 0.697 | 0.609 | 0.193 | 0.000 | 0.000 | 0.000 | 0.405 | 0.094 | 0.499 | 5.3% |
| 400 | 0.554 | 0.475 | 0.172 | 0.000 | 0.000 | 0.000 | 0.306 | 0.095 | 0.401 | 7.1% |
| 500 | 0.467 | 0.393 | 0.162 | 0.000 | 0.000 | 0.000 | 0.246 | 0.095 | 0.341 | 8.8% |
| 600 | 0.407 | 0.338 | 0.157 | 0.000 | 0.000 | 0.000 | 0.205 | 0.095 | 0.301 | 10.5% |
| 750 | 0.348 | 0.282 | 0.154 | 0.000 | 0.000 | 0.000 | 0.164 | 0.097 | 0.261 | 13.1% |
| 900 | 0.308 | 0.244 | 0.155 | 0.000 | 0.000 | 0.000 | 0.137 | 0.098 | 0.236 | 15.7% |

At 300 K the principal values are 0.193, 0.609 and 0.697, and the terms between branches give 19% of the mean. From 300 to 600 K the mean goes as T to the power −0.73, where particles with a classical heat capacity would give −1. The value at 50 K hangs on few modes, and is the least sure.

With the heat capacity C, the mean conductivity gives the diffusivity κ/C, which sets how fast a change of temperature spreads, and the effusivity √(κC), which sets how much heat a surface takes up.

| T (K) | κ (W/(m K)) | C (MJ/(m³ K)) | Diffusivity (mm²/s) | Effusivity (W √s/(m² K)) |
| --- | --- | --- | --- | --- |
| 100 | 1.19 | 1.14 | 1.04 | 1170 |
| 300 | 0.499 | 1.34 | 0.373 | 820 |
| 600 | 0.301 | 1.37 | 0.220 | 640 |

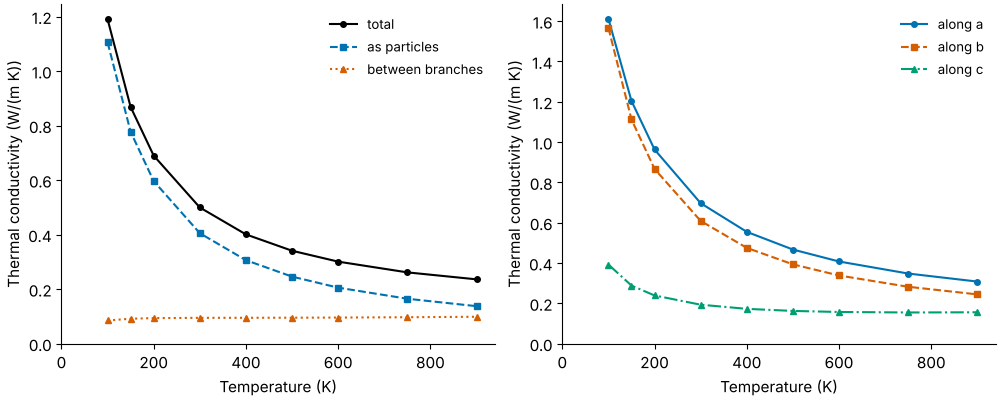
The lattice's thermal conductivity of S531, from the first run (on a mesh, with Lorentzian lines), as the mean over directions with its two parts (left), and in total along the conventional cell's axes (right).

#### Which phonons carry it

| Frequency (THz) | Particle conductivity at 300 K (mW/(m K)) |
| --- | --- |
| 0.00 to 0.48 | 78.9 |
| 0.48 to 0.97 | 84.1 |
| 0.97 to 1.45 | 80.3 |
| 1.45 to 1.93 | 48.5 |
| 1.93 to 2.41 | 9.5 |
| 2.41 to 2.90 | 2.0 |
| 2.90 to 3.38 | 1.9 |
| 3.38 to 3.86 | 11.3 |
| 3.86 to 4.35 | 18.6 |
| 4.35 to 4.83 | 17.5 |
| 4.83 to 5.31 | 3.2 |
| 5.31 to 5.79 | 22.7 |
| 5.79 to 6.28 | 25.3 |
| 6.28 to 6.76 | 0.3 |
| 6.76 to 7.24 | 0.0 |
| 7.24 to 7.73 | 0.6 |
| 7.73 to 8.21 | 0.0 |
| 8.21 to 8.69 | 0.0 |
| 8.69 to 9.17 | 0.0 |
| 9.17 to 9.66 | 0.1 |

| Mean free path up to (nm) | Share of the particle conductivity |
| --- | --- |
| 0.24 | 0.4% |
| 0.48 | 2.0% |
| 0.96 | 8.4% |
| 1.9 | 31.6% |
| 3.9 | 64.7% |
| 7.7 | 80.7% |
| 15 | 85.4% |
| 31 | 90.1% |
| 62 | 92.3% |
| 124 | 96.2% |
| 247 | 97.1% |

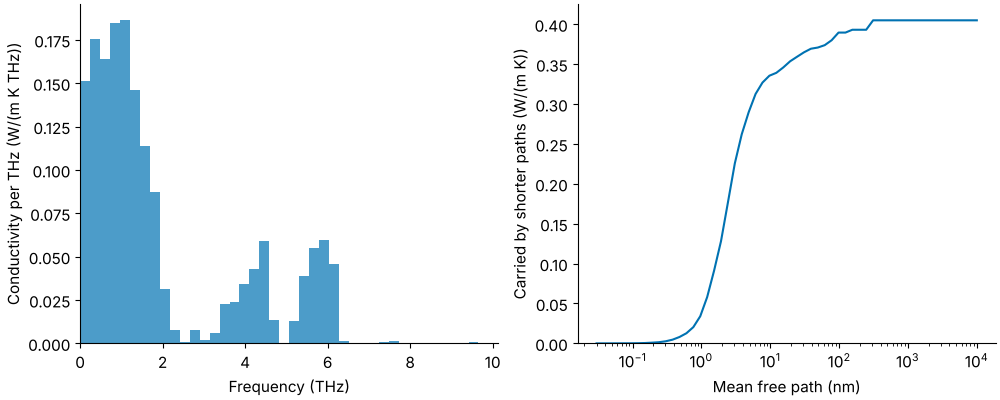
Which phonons of S531 carry the particle part of the conductivity at 300 K, by frequency (left) and accumulated over mean free path (right). Half of it comes from under 1.2 THz, and half from paths shorter than 2.7 nm.

Walls a distance L apart add a rate of about v/L to each mode. This is the mean conductivity with them, taking the terms between branches as unchanged, beside that of an isotopically pure crystal.

| T (K) | Large crystal | L = 10 nm | L = 30 nm | L = 100 nm | L = 1,000 nm | No isotopes |
| --- | --- | --- | --- | --- | --- | --- |
| 100 | 1.19 | 0.619 | 0.834 | 0.997 | 1.15 | 1.20 |
| 300 | 0.499 | 0.376 | 0.430 | 0.465 | 0.493 | 0.504 |
| 600 | 0.301 | 0.258 | 0.277 | 0.290 | 0.299 | 0.303 |

#### Convergence

At 300 K, as means over directions in W/(m K):

| Run | Wave vectors | Range of the constants (Å) | As particles | Between branches | Total |
| --- | --- | --- | --- | --- | --- |
| Main | 540 | 7.03 | 0.405 | 0.094 | 0.499 |
| Coarser mesh | 128 | 7.03 | 0.379 | 0.110 | 0.488 |
| Coarser mesh and shorter range | 128 | 5.75 | 0.366 | 0.109 | 0.475 |

The runs' differences give an error bar on the mean at 300 K. Where the finer mesh gives more, what a mesh misses is taken to go as its spacing.

| Source | Arithmetic | Change (W/(m K)) |
| --- | --- | --- |
| Mesh, carried on to an endless one | (0.499 − 0.488)/(∛(540/128) − 1) | 0.018 |
| Range of the constants | 0.475 − 0.488 | −0.013 |

The root of the sum of their squares is 0.022 W/(m K).

A finite mesh misses the longest sound waves, and relaxation times treat collisions that keep the crystal momentum as if they resisted the flow. Both tend to make the value too low, and leaving out four-phonon scattering and defects makes it too high.

### The polymorph's values

At 300 K the mean is 0.499 ± 0.022 W/(m K). That bar is the mean's alone, and covers the mesh and the range of the third-order constants, but those constants weren't tested against DFT for S531. It doesn't cover the harmonic supercell's size, four-phonon scattering, the shift of frequencies with temperature or defects, which may matter more.

At 300 K S531 conducts 0.697, 0.609 and 0.193 W/(m K) along its conventional axes a, b and c. Half of its particle part comes from mean free paths under 2.7 nm, and grains of 30 nm would bring the mean down to 0.430 W/(m K).

Along the cell's longest repeat S531 conducts 0.193 W/(m K) at 300 K on the main mesh, and 0.103 on the coarser one. The main mesh is fine along that line and coarse across it, which can overstate the sound waves that run that way. So that value and the anisotropy aren't converged. The formula for the coherence counts beating within one layer, chain or molecular unit as flow, even where no force joins that unit to the next. So it can overstate the conductivity across weak bonds, and with it the mean, which the bar doesn't cover. In S531 41% of the rms force at 300 K isn't harmonic, so its values at that temperature and above are rough. No separate long-range electric term is added to the phonons, so the splitting of longitudinal from transverse optical modes is missing at Γ and rough near it. The values are for a perfect crystal, and assume that the phase survives at each temperature.

These are the first run's values, on a mesh. Those of the later run, with no mesh, replace them.

Further known sources of error: the mesh of k-points or wave vectors.

## Inelastic neutron scattering of polymorph S531

The phonons here are calculated in the learned interatomic potential that was used for the structure search.

A neutron that creates a phonon loses that phonon's energy, so the scattering at each momentum transfer Q maps the spectrum. For one mode of angular frequency ω and eigenvector e, the strength is |Σ b·exp(−Q·U·Q/2)·(Q·e)/√m|²·(n + 1)·ħ/(2ω). Σ runs over the primitive cell's N atoms, b is the natural element's coherent scattering length in pymatgen's table, U the atom's mean square displacement, m its mass and n the mode's occupation. The dynamical matrix is taken at Q with the atoms' positions in its phases, so e already holds the phase factor through which the atoms interfere. S(Q, E) is the sum of the strengths in an energy bin, averaged over the directions of Q, and divided by N and by the bin's width. Modes under 0.1 THz are left out.

### Polymorph S531

The phonons are the learned potential's, from a supercell of 1440 atoms. In each of 40 shells of Q, 0.25 1/Å thick, 100 vectors were drawn at random. The table gives S(Q, E) in thousandths of fm² per meV and atom, averaged over ranges of Q in 1/Å. Empty rows are skipped. Below the optical modes the scattering comes from few of the vectors, and is the least sure. Warming fills the low modes, but its thermal factor also weakens every one-phonon line, so the warm spectrum can lie under the cold one at high energies.

| Energy (meV) | 20 K, Q 0 to 2 | 20 K, Q 2 to 4 | 20 K, Q 4 to 6 | 20 K, Q 6 to 8 | 20 K, Q 8 to 10 | 300 K, Q 2 to 10 |
| --- | --- | --- | --- | --- | --- | --- |
| 0.0 to 1.0 | 0.7 | 27.4 | 57.0 | 170.7 | 653.3 | 561.3 |
| 1.0 to 2.1 | 6.6 | 65.1 | 225.5 | 399.4 | 610.6 | 876.2 |
| 2.1 to 3.1 | 14.6 | 181.6 | 445.5 | 813.5 | 1325.5 | 1516.5 |
| 3.1 to 4.2 | 16.7 | 224.4 | 532.0 | 885.3 | 1358.1 | 1452.4 |
| 4.2 to 5.2 | 12.4 | 110.6 | 309.4 | 503.5 | 825.1 | 674.9 |
| 5.2 to 6.2 | 13.0 | 113.8 | 279.0 | 518.4 | 742.9 | 553.2 |
| 6.2 to 7.3 | 13.4 | 96.0 | 239.9 | 420.1 | 611.5 | 405.0 |
| 7.3 to 8.3 | 11.3 | 69.8 | 187.0 | 306.6 | 469.7 | 276.3 |
| 8.3 to 9.3 | 3.7 | 18.5 | 46.0 | 85.8 | 124.3 | 67.8 |
| 9.3 to 10.4 | 0.9 | 4.0 | 11.2 | 20.3 | 26.7 | 15.1 |
| 10.4 to 11.4 | 4.5 | 31.3 | 72.1 | 133.6 | 195.9 | 71.3 |
| 11.4 to 12.5 | 13.1 | 86.4 | 221.5 | 364.3 | 498.6 | 192.5 |
| 12.5 to 13.5 | 0.1 | 0.9 | 2.6 | 6.5 | 9.5 | 3.2 |
| 13.5 to 14.5 | 0.7 | 5.6 | 16.3 | 25.6 | 41.7 | 14.8 |
| 14.5 to 15.6 | 0.9 | 6.0 | 14.3 | 30.6 | 39.9 | 14.4 |
| 15.6 to 16.6 | 0.7 | 3.6 | 9.9 | 15.5 | 29.1 | 8.8 |
| 16.6 to 17.6 | 0.5 | 4.5 | 11.6 | 18.0 | 28.0 | 9.4 |
| 17.6 to 18.7 | 1.8 | 16.0 | 38.8 | 67.7 | 103.4 | 30.5 |
| 18.7 to 19.7 | 0.9 | 7.0 | 16.1 | 33.8 | 46.7 | 14.1 |
| 19.7 to 20.8 | 0.1 | 0.5 | 0.8 | 2.6 | 3.4 | 0.9 |
| 20.8 to 21.8 | 0.5 | 3.2 | 8.5 | 17.4 | 21.7 | 6.7 |
| 21.8 to 22.8 | 0.6 | 3.5 | 9.2 | 18.9 | 29.9 | 7.3 |
| 22.8 to 23.9 | 2.5 | 17.2 | 36.6 | 75.3 | 112.0 | 27.5 |
| 23.9 to 24.9 | 1.1 | 3.1 | 8.5 | 17.7 | 26.3 | 6.6 |
| 24.9 to 25.9 | 1.8 | 5.5 | 14.9 | 29.8 | 44.5 | 10.9 |
| 25.9 to 27.0 | 0.1 | 0.4 | 0.8 | 3.3 | 3.9 | 1.0 |
| 30.1 to 31.1 | 2.7 | 14.0 | 38.0 | 65.8 | 93.5 | 18.8 |
| 31.1 to 32.2 | 4.0 | 22.8 | 61.4 | 105.2 | 139.7 | 31.0 |
| 38.4 to 39.4 | 4.6 | 27.0 | 70.9 | 126.1 | 176.9 | 36.6 |
| 39.4 to 40.5 | 1.0 | 5.6 | 15.0 | 35.1 | 51.9 | 9.3 |

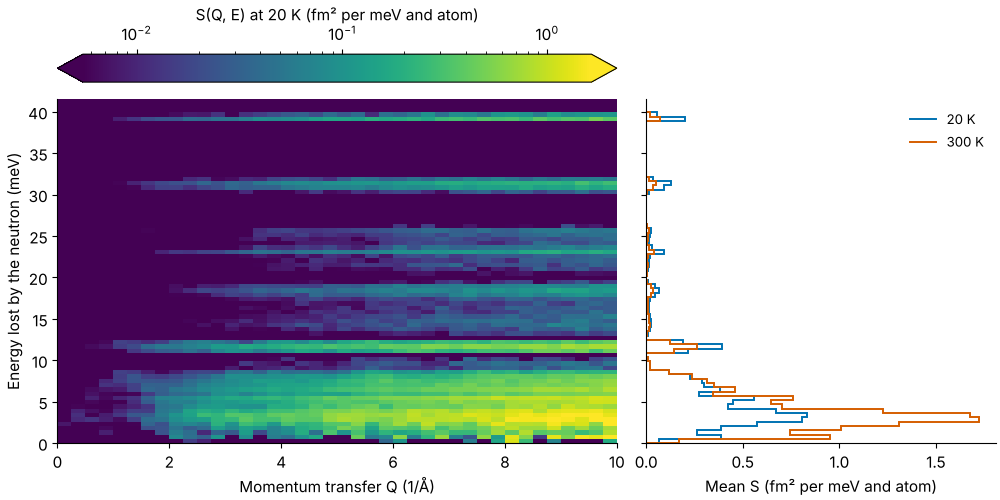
The coherent one-phonon scattering by a powder of S531 at 20 K (left, on a logarithmic scale), and its mean over Q from 2 to 10 1/Å at two temperatures (right). The speckle comes from sampling 100 vectors in each shell of Q.

These are the peaks of the mean spectrum at 20 K. A peak is a bin, 0.52 meV wide, that stands over three combined standard errors above the dip between it and any higher one. The search starts after the first bin that lies wholly above 0.1 THz, and at most the ten highest are listed.

| Energy (meV) | THz | S (fm² per meV and atom) | Standard error of S over ten batches of directions |
| --- | --- | --- | --- |
| 3.4 | 0.82 | 0.8299 | ±0.0254 |
| 5.4 | 1.32 | 0.5559 | ±0.0065 |
| 6.5 | 1.57 | 0.3845 | ±0.0084 |
| 11.7 | 2.82 | 0.3944 | ±0.0132 |
| 14.3 | 3.45 | 0.0259 | ±0.0012 |
| 18.4 | 4.45 | 0.0676 | ±0.0022 |
| 23.1 | 5.58 | 0.0899 | ±0.0024 |
| 25.7 | 6.21 | 0.0269 | ±0.0008 |
| 31.4 | 7.59 | 0.1301 | ±0.0037 |
| 39.2 | 9.47 | 0.2004 | ±0.0042 |

### Limits

As a test, six supercells were drawn from the harmonic phonons' own distribution of displacements, with zero-point motion. This is the rms force that the harmonic constants miss in them, as a share of the whole, at the first of 100, 300 and 600 K where it passes 40%. The test's supercell is smaller than the phonons', and has harmonic constants of its own. A large share need not shift an element's mean frequency much.

| T (K) | All atoms of S531 | Cl | I | Au |
| --- | --- | --- | --- | --- |
| 300 | 41% | 30% | 30% | 47% |

The bars cover the sampling alone. Incoherent scattering, absorption, scattering by several phonons and the modes' widths are left out, as is which Q and E an instrument can reach. In S531 41% of the rms force at 300 K isn't harmonic, so its values at that temperature and above are rough. No separate long-range electric term is added to the phonons, so the splitting of longitudinal from transverse optical modes is missing at Γ and rough near it.

## Powder patterns and thermal motion of polymorph S531

DFT here is VASP in r²SCAN+rVV10.

The phonons here are calculated in the learned interatomic potential that was used for the structure search.

A powder pattern is how a laboratory would recognise the phase. The lines' places follow from the cell by Bragg's law, λ = 2d sin θ, and their strengths from the structure factor F = Σ f·exp(−2π² g·U·g)·exp(2πi g·r), summed over the atoms. Here g is the reciprocal vector of length 1/d, r an atom's place, U its tensor of mean square displacements, and f its scattering strength. For X-rays f starts at the atomic number and falls with sin θ/λ, and for neutrons it's a fixed length, which doesn't grow with the atomic number. Both come from standard tables for neutral, natural atoms. The wavelength is set to λ = 1.5406 Å (copper Kα₁) throughout.

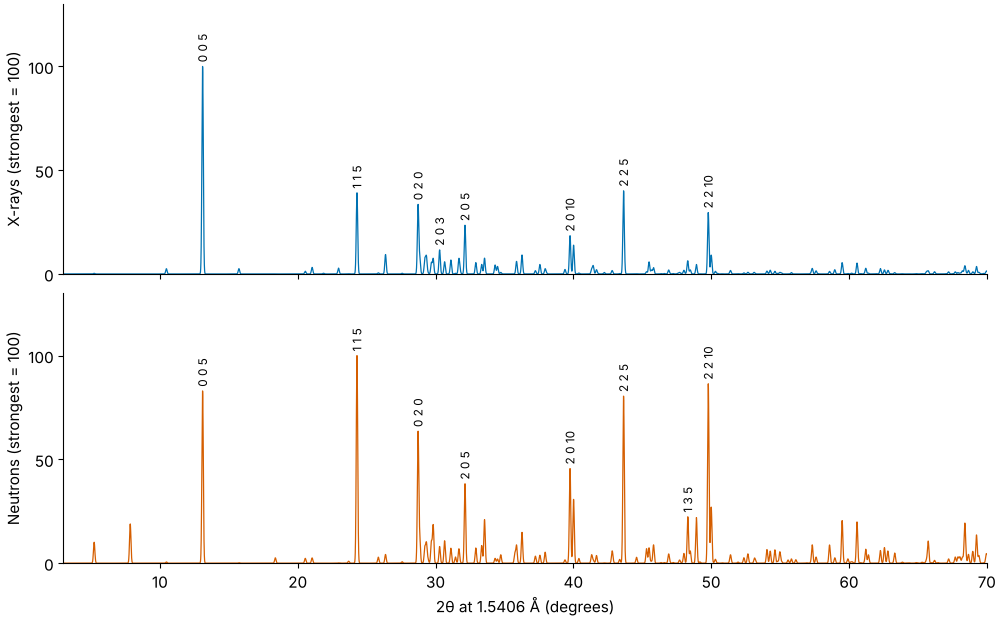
The calculated powder pattern of S531, for X-rays (top) and neutrons (bottom). Lines are given a full width of 0.12°, and some strong peaks are labelled, in the conventional cell of S531, by the reflection that adds the most at their top.

### Polymorph S531

DFT's static cell, in Cmm2, has a = 5.941, b = 6.092 and c = 34.100 Å, with α = 90.0°, β = 90.0° and γ = 90.0°. The thermal strain comes from the learned potential's phonons in twelve strained cells. To first order it is the elastic compliance times Σ E·γ/V, where E is a mode's energy with its zero-point part, γ its Grüneisen tensor and V the volume. At 300 K that gives 2.83%, 1.91% and −0.97% along a, b and c. The cell then has a = 6.109, b = 6.209 and c = 33.770 Å, with α = 90.0°, β = 90.0° and γ = 90.0°, which is 3.8% larger in volume. The fractional coordinates are left as DFT's.

#### Thermal motion

An atom of mass m has U = Σ E·e·e*/(m·ω²), averaged over the mesh's wave vectors and summed over the branches, where E is a mode's energy with its zero-point part and e the atom's part of its eigenvector. These come from the learned potential's harmonic phonons, on a mesh of 18×18×2. A finite mesh misses a little of the longest waves' motion. At 300 K the distinct sites have the following, in Å², with B = 8π²U for the mean.

| Element and Wyckoff letter | x | y | z | Least U | Middle | Greatest | Mean U | B |
| --- | --- | --- | --- | --- | --- | --- | --- | --- |
| Cl b | 0.5000 | 0.0000 | 0.8427 | 0.0249 | 0.0354 | 0.0433 | 0.0346 | 2.73 |
| Cl a | 0.0000 | 0.0000 | 0.1588 | 0.0246 | 0.0319 | 0.0412 | 0.0325 | 2.57 |
| I a | 0.0000 | 0.0000 | 0.5617 | 0.0231 | 0.0290 | 0.0347 | 0.0289 | 2.28 |
| I b | 0.5000 | 0.0000 | 0.6449 | 0.0246 | 0.0299 | 0.0347 | 0.0298 | 2.35 |
| I a | 0.0000 | 0.0000 | 0.7722 | 0.0253 | 0.0286 | 0.0336 | 0.0292 | 2.30 |
| I a | 0.0000 | 0.0000 | 0.9593 | 0.0296 | 0.0303 | 0.0341 | 0.0313 | 2.47 |
| I b | 0.5000 | 0.0000 | 0.0421 | 0.0279 | 0.0294 | 0.0341 | 0.0305 | 2.41 |
| I b | 0.5000 | 0.0000 | 0.2273 | 0.0249 | 0.0296 | 0.0296 | 0.0280 | 2.21 |
| I b | 0.5000 | 0.0000 | 0.4344 | 0.0235 | 0.0272 | 0.0302 | 0.0270 | 2.13 |
| I a | 0.0000 | 0.0000 | 0.3531 | 0.0243 | 0.0294 | 0.0302 | 0.0280 | 2.21 |
| Au d | 0.7506 | 0.0000 | 0.4979 | 0.0239 | 0.0282 | 0.0318 | 0.0280 | 2.21 |
| Au d | 0.2509 | 0.0000 | 0.7087 | 0.0249 | 0.0285 | 0.0324 | 0.0286 | 2.26 |
| Au d | 0.7499 | 0.0000 | 0.8968 | 0.0253 | 0.0282 | 0.0313 | 0.0283 | 2.23 |
| Au d | 0.2506 | 0.0000 | 0.1048 | 0.0253 | 0.0266 | 0.0308 | 0.0276 | 2.18 |
| Au e | 0.5000 | 0.2513 | 0.2900 | 0.0229 | 0.0261 | 0.0367 | 0.0286 | 2.26 |

| T (K) | Mean U of Cl | Mean U of I | Mean U of Au |
| --- | --- | --- | --- |
| 0 | 0.0041 | 0.0023 | 0.0020 |
| 100 | 0.0121 | 0.0100 | 0.0096 |
| 200 | 0.0227 | 0.0195 | 0.0189 |
| 300 | 0.0336 | 0.0291 | 0.0282 |
| 400 | 0.0445 | 0.0387 | 0.0376 |
| 600 | 0.0665 | 0.0580 | 0.0563 |
| 900 | 0.0997 | 0.0870 | 0.0844 |

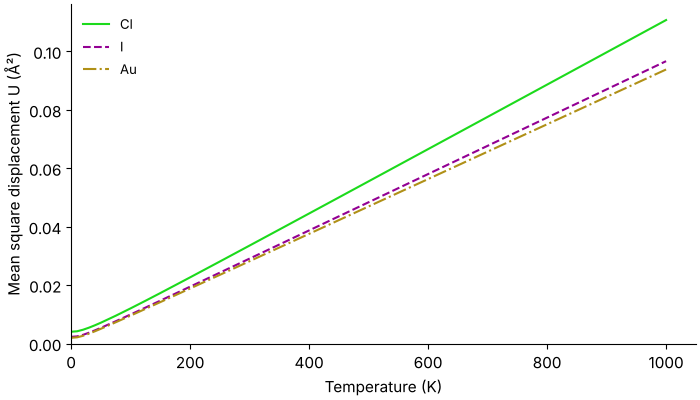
The harmonic mean square displacement along one direction in S531, averaged over directions and over each element's atoms. What remains at 0 K is zero-point motion.

#### The strongest X-ray line, worked through

For 0 0 5, d = 6.7541 Å, so 2θ = 13.10° and sin θ/λ = 0.0740 per Å. Each element's sum is over its atoms in the calculated cell of 20, and holds their phases and thermal factors.

| Element | f (electrons) | Sum, real part | Imaginary part |
| --- | --- | --- | --- |
| Cl | 15.97 | 0.495 | 0.011 |
| I | 50.73 | 2.883 | −0.057 |
| Au | 76.79 | −9.665 | 0.111 |

Adding f times each sum gives |F| = 588.1 electrons. The line's strength is |F|² times the number of equivalent reflections, 2, times the Lorentz and polarisation factor (1 + cos²2θ)/(sin²θ·cos θ) = 150.8. Neutrons have the same form without the factor 1 + cos²2θ.

#### Lines

From 2θ = 3.1° to 70°, 112 distinct reflections reach 1% of the strongest for X-rays or for neutrons. Reflections that overlap are listed apart.

| h k l | d (Å) | 2θ (°) | Equivalents | X-ray F (electrons) | X-ray strength (strongest = 100) | Neutron F (fm) | Neutron strength (strongest = 100) |
| --- | --- | --- | --- | --- | --- | --- | --- |
| 0 0 2 | 16.8851 | 5.23 | 2 | 12.7 | 0.3 | 7.5 | 10.1 |
| 0 0 3 | 11.2568 | 7.85 | 2 | 2.3 | 0.0 | 15.4 | 18.9 |
| 0 0 4 | 8.4426 | 10.47 | 2 | 74.5 | 2.5 | 3.6 | 0.6 |
| 0 0 5 | 6.7541 | 13.10 | 2 | 588.1 | 100.0 | 53.8 | 83.1 |
| 0 0 6 | 5.6284 | 15.73 | 2 | 113.1 | 2.5 | 3.4 | 0.2 |
| 0 0 7 | 4.8243 | 18.38 | 2 | 14.7 | 0.0 | 13.2 | 2.6 |
| 1 1 1 | 4.3188 | 20.55 | 8 | 53.1 | 1.3 | 7.0 | 2.3 |
| 0 0 8 | 4.2213 | 21.03 | 2 | 98.8 | 1.1 | 8.4 | 0.8 |
| 1 1 2 | 4.2166 | 21.05 | 8 | 70.3 | 2.2 | 6.2 | 1.8 |
| 1 1 4 | 3.8701 | 22.96 | 8 | 87.7 | 2.8 | 1.9 | 0.1 |
| 1 1 5 | 3.6599 | 24.30 | 8 | 347.1 | 39.1 | 54.0 | 100.0 |
| 1 1 6 | 3.4441 | 25.85 | 8 | 43.3 | 0.5 | 9.7 | 2.9 |
| 0 0 10 | 3.3770 | 26.37 | 2 | 370.0 | 9.3 | 23.9 | 4.2 |
| 0 2 0 | 3.1046 | 28.73 | 2 | 762.7 | 33.1 | 100.6 | 63.0 |
| 0 2 1 | 3.0915 | 28.86 | 4 | 256.3 | 7.4 | 30.4 | 11.4 |
| 2 0 0 | 3.0544 | 29.21 | 2 | 35.3 | 0.1 | 14.5 | 1.3 |
| 0 2 2 | 3.0534 | 29.22 | 4 | 253.2 | 7.0 | 22.6 | 6.2 |
| 2 0 1 | 3.0420 | 29.34 | 4 | 274.8 | 8.2 | 28.1 | 9.4 |
| 1 1 8 | 3.0309 | 29.45 | 8 | 48.8 | 0.5 | 9.2 | 2.0 |
| 2 0 2 | 3.0056 | 29.70 | 4 | 223.8 | 5.3 | 29.4 | 10.1 |
| 0 2 3 | 2.9928 | 29.83 | 4 | 264.2 | 7.3 | 39.6 | 18.2 |
| 2 0 3 | 2.9478 | 30.30 | 4 | 337.6 | 11.6 | 26.7 | 8.0 |
| 0 2 4 | 2.9138 | 30.66 | 4 | 243.5 | 5.9 | 31.3 | 10.8 |
| 2 0 4 | 2.8722 | 31.11 | 4 | 264.5 | 6.7 | 25.9 | 7.2 |
| 1 1 9 | 2.8425 | 31.45 | 8 | 41.5 | 0.3 | 11.9 | 3.0 |
| 0 2 5 | 2.8208 | 31.69 | 4 | 274.7 | 7.0 | 25.6 | 6.8 |
| 0 0 12 | 2.8142 | 31.77 | 2 | 190.9 | 1.7 | 9.7 | 0.5 |
| 2 0 5 | 2.7830 | 32.14 | 4 | 512.2 | 23.5 | 61.6 | 38.3 |
| 0 2 6 | 2.7184 | 32.92 | 4 | 254.2 | 5.5 | 27.5 | 7.3 |
| 2 0 6 | 2.6846 | 33.35 | 4 | 235.9 | 4.6 | 30.0 | 8.5 |
| 1 1 10 | 2.6686 | 33.55 | 8 | 216.0 | 7.6 | 33.6 | 20.9 |
| 0 2 7 | 2.6107 | 34.32 | 4 | 235.5 | 4.3 | 16.1 | 2.3 |
| 0 0 13 | 2.5977 | 34.50 | 2 | 306.5 | 3.6 | 21.3 | 2.0 |
| 2 0 7 | 2.5807 | 34.73 | 4 | 99.2 | 0.7 | 21.5 | 4.0 |
| 1 1 11 | 2.5091 | 35.76 | 8 | 17.0 | 0.0 | 16.6 | 4.6 |
| 0 2 8 | 2.5010 | 35.88 | 4 | 293.5 | 6.1 | 32.1 | 8.5 |
| 2 0 8 | 2.4746 | 36.27 | 4 | 364.4 | 9.1 | 42.9 | 14.8 |
| 0 0 14 | 2.4122 | 37.25 | 2 | 220.3 | 1.6 | 29.6 | 3.4 |
| 0 2 9 | 2.3920 | 37.57 | 4 | 267.7 | 4.6 | 22.5 | 3.8 |
| 2 0 9 | 2.3688 | 37.95 | 4 | 197.7 | 2.4 | 26.7 | 5.3 |
| 0 2 10 | 2.2855 | 39.39 | 4 | 194.0 | 2.2 | 15.0 | 1.6 |
| 2 0 10 | 2.2653 | 39.76 | 4 | 572.6 | 18.4 | 81.7 | 45.6 |
| 0 0 15 | 2.2514 | 40.02 | 2 | 707.9 | 13.9 | 95.4 | 30.7 |
| 1 1 13 | 2.2309 | 40.40 | 8 | 63.0 | 0.4 | 13.0 | 2.2 |
| 0 2 11 | 2.1829 | 41.33 | 4 | 206.3 | 2.2 | 24.9 | 4.0 |
| 2 2 0 | 2.1773 | 41.44 | 4 | 274.4 | 3.9 | 14.6 | 1.3 |
| 2 0 11 | 2.1653 | 41.68 | 4 | 200.4 | 2.0 | 24.2 | 3.7 |
| 0 0 16 | 2.1106 | 42.81 | 2 | 206.6 | 1.0 | 39.7 | 4.7 |
| 2 2 4 | 2.1083 | 42.86 | 8 | 20.2 | 0.0 | 11.0 | 1.4 |
| 0 2 12 | 2.0851 | 43.36 | 4 | 67.3 | 0.2 | 17.5 | 1.8 |
| 2 2 5 | 2.0723 | 43.64 | 8 | 656.7 | 39.3 | 83.2 | 80.2 |
| 2 0 12 | 2.0696 | 43.70 | 4 | 172.5 | 1.4 | 10.6 | 0.6 |
| 2 2 6 | 2.0307 | 44.59 | 8 | 30.9 | 0.1 | 15.9 | 2.8 |
| 1 1 15 | 1.9999 | 45.31 | 8 | 112.7 | 1.1 | 25.3 | 7.0 |
| 0 2 13 | 1.9923 | 45.49 | 4 | 374.1 | 5.8 | 37.0 | 7.4 |
| 2 2 7 | 1.9845 | 45.68 | 8 | 136.8 | 1.5 | 6.7 | 0.5 |
| 2 0 13 | 1.9788 | 45.82 | 4 | 271.4 | 3.0 | 40.7 | 8.8 |
| 2 2 8 | 1.9351 | 46.92 | 8 | 155.1 | 1.9 | 20.7 | 4.4 |
| 0 2 14 | 1.9048 | 47.71 | 4 | 141.8 | 0.7 | 17.4 | 1.5 |
| 2 0 14 | 1.8930 | 48.02 | 4 | 218.9 | 1.8 | 30.9 | 4.7 |
| 2 2 9 | 1.8832 | 48.29 | 8 | 158.7 | 1.8 | 9.8 | 0.9 |
| 1 3 5 | 1.8826 | 48.31 | 8 | 250.3 | 4.5 | 47.0 | 21.5 |
| 0 0 18 | 1.8761 | 48.48 | 2 | 328.4 | 1.9 | 49.2 | 5.8 |
| 3 1 5 | 1.8601 | 48.93 | 8 | 254.3 | 4.5 | 48.1 | 22.0 |
| 2 2 10 | 1.8299 | 49.79 | 8 | 660.6 | 29.5 | 96.4 | 85.8 |
| 0 2 15 | 1.8226 | 50.00 | 4 | 520.8 | 9.1 | 76.7 | 27.0 |
| 2 0 15 | 1.8123 | 50.31 | 4 | 193.7 | 1.2 | 20.1 | 1.8 |
| 2 2 11 | 1.7760 | 51.41 | 8 | 148.3 | 1.4 | 20.4 | 3.6 |
| 0 2 16 | 1.7455 | 52.38 | 4 | 129.8 | 0.5 | 24.8 | 2.6 |
| 2 0 16 | 1.7364 | 52.67 | 4 | 159.1 | 0.8 | 29.9 | 3.8 |
| 2 2 12 | 1.7221 | 53.14 | 8 | 47.9 | 0.1 | 15.8 | 2.1 |
| 1 3 10 | 1.6953 | 54.05 | 8 | 156.3 | 1.4 | 28.5 | 6.6 |
| 0 0 20 | 1.6885 | 54.28 | 2 | 361.1 | 1.8 | 53.8 | 5.8 |
| 3 1 10 | 1.6788 | 54.62 | 8 | 153.1 | 1.3 | 28.4 | 6.4 |
| 2 2 13 | 1.6687 | 54.98 | 8 | 117.5 | 0.7 | 26.4 | 5.5 |
| 1 3 11 | 1.6522 | 55.58 | 8 | 10.7 | 0.0 | 14.1 | 1.5 |
| 1 1 19 | 1.6456 | 55.82 | 8 | 114.2 | 0.7 | 16.3 | 2.0 |
| 3 1 11 | 1.6369 | 56.14 | 8 | 16.1 | 0.0 | 14.7 | 1.6 |
| 0 2 18 | 1.6057 | 57.34 | 4 | 325.4 | 2.6 | 48.8 | 8.7 |
| 2 0 18 | 1.5986 | 57.61 | 4 | 248.2 | 1.5 | 28.4 | 2.9 |
| 1 1 20 | 1.5743 | 58.59 | 8 | 161.8 | 1.2 | 35.1 | 8.8 |
| 2 2 15 | 1.5651 | 58.97 | 8 | 203.7 | 1.9 | 15.2 | 1.6 |
| 0 4 0 | 1.5523 | 59.50 | 2 | 689.8 | 5.4 | 106.4 | 19.7 |
| 0 2 19 | 1.5425 | 59.92 | 4 | 101.3 | 0.2 | 24.5 | 2.1 |
| 4 0 0 | 1.5272 | 60.58 | 2 | 692.8 | 5.2 | 108.3 | 19.8 |
| 0 4 5 | 1.5128 | 61.22 | 4 | 358.2 | 2.7 | 43.5 | 6.3 |
| 1 1 21 | 1.5085 | 61.41 | 8 | 83.0 | 0.3 | 24.3 | 3.9 |
| 4 0 5 | 1.4896 | 62.28 | 4 | 356.3 | 2.6 | 43.4 | 6.1 |
| 0 2 20 | 1.4833 | 62.57 | 4 | 310.3 | 1.9 | 48.3 | 7.5 |
| 1 3 15 | 1.4784 | 62.80 | 8 | 81.1 | 0.3 | 21.0 | 2.8 |
| 2 0 20 | 1.4777 | 62.83 | 4 | 274.8 | 1.5 | 30.9 | 3.1 |
| 0 0 23 | 1.4683 | 63.29 | 2 | 150.8 | 0.2 | 26.7 | 1.1 |
| 2 2 17 | 1.4675 | 63.32 | 8 | 73.2 | 0.2 | 14.3 | 1.3 |
| 3 1 15 | 1.4674 | 63.33 | 8 | 76.2 | 0.2 | 20.7 | 2.7 |
| 2 2 18 | 1.4213 | 65.64 | 8 | 174.5 | 1.1 | 16.3 | 1.6 |
| 3 3 5 | 1.4191 | 65.75 | 8 | 199.9 | 1.4 | 41.8 | 10.5 |
| 0 4 10 | 1.4104 | 66.21 | 4 | 243.9 | 1.1 | 21.3 | 1.3 |
| 4 0 10 | 1.3915 | 67.22 | 4 | 240.1 | 1.0 | 20.3 | 1.2 |
| 2 4 1 | 1.3827 | 67.71 | 8 | 170.5 | 1.0 | 22.3 | 2.9 |
| 2 4 2 | 1.3792 | 67.91 | 8 | 138.0 | 0.6 | 22.6 | 2.9 |
| 2 2 19 | 1.3769 | 68.04 | 8 | 73.9 | 0.2 | 20.7 | 2.4 |
| 2 4 3 | 1.3735 | 68.23 | 8 | 208.3 | 1.5 | 21.4 | 2.6 |
| 2 0 22 | 1.3716 | 68.34 | 4 | 138.5 | 0.3 | 19.9 | 1.1 |
| 4 2 0 | 1.3704 | 68.40 | 4 | 452.8 | 3.4 | 78.1 | 17.3 |
| 4 2 1 | 1.3692 | 68.47 | 8 | 160.4 | 0.9 | 24.0 | 3.3 |
| 4 2 2 | 1.3659 | 68.66 | 8 | 160.4 | 0.9 | 18.8 | 2.0 |
| 2 4 4 | 1.3656 | 68.68 | 8 | 163.1 | 0.9 | 20.1 | 2.3 |
| 4 2 3 | 1.3603 | 68.98 | 8 | 168.0 | 0.9 | 31.6 | 5.6 |
| 2 4 5 | 1.3557 | 69.25 | 8 | 323.2 | 3.4 | 49.1 | 13.5 |
| 4 2 4 | 1.3527 | 69.43 | 8 | 153.5 | 0.8 | 25.0 | 3.5 |
| 2 4 6 | 1.3438 | 69.95 | 8 | 144.8 | 0.7 | 22.9 | 2.9 |
| 4 2 5 | 1.3430 | 70.00 | 8 | 172.2 | 0.9 | 20.2 | 2.3 |

### Limits

As a test, six supercells were drawn from the harmonic phonons' own distribution of displacements, with zero-point motion. This is the rms force that the harmonic constants miss in them, as a share of the whole, at the first of 100, 300 and 600 K where it passes 40%. The test's supercell is smaller than the phonons', and has harmonic constants of its own. A large share need not shift an element's mean frequency much.

| T (K) | All atoms of S531 | Cl | I | Au |
| --- | --- | --- | --- | --- |
| 300 | 41% | 30% | 30% | 47% |

Texture, absorption, anomalous scattering and diffuse scattering are left out. In S531 41% of the rms force at 300 K isn't harmonic, so its values at that temperature and above are rough. No separate long-range electric term is added to the phonons, so the splitting of longitudinal from transverse optical modes is missing at Γ and rough near it.

## Local structure and the atoms' vibrations of polymorph S531

The phonons here are calculated in the learned interatomic potential that was used for the structure search.

Total scattering and X-ray absorption fine structure see distances between atoms, blurred by vibration. Neighbours tend to move together, so the blur is less than their separate motions would give. For two atoms joined by the unit vector d, the mean square relative displacement is σ² = d·U₁·d + d·U₂·d − 2⟨(d·u₁)(d·u₂)⟩, where U is an atom's own mean square displacement and the last term is summed over all the phonons with their phases.

### Polymorph S531

The phonons are the learned potential's, from a supercell of 1440 atoms and a mesh of 18×18×2 wave vectors. Distances are those of its static structure, with no thermal expansion.

#### Near contacts

Each row is a set of contacts that symmetry makes equal, in the first shell of its two elements. Two elements are listed if their shortest distance is within 1.25 times the larger of their nearest-neighbour distances. A shell ends at the widest gap in their distances that begins within 1.35 times the shortest. σ² is in Å². The last column is the share of the two atoms' separate motion at 300 K that their moving together removes.

| Pair | Length (Å) | In the primitive cell | σ² at 20 K | σ² at 100 K | σ² at 200 K | σ² at 300 K | σ² at 450 K | σ² at 600 K | Correlation |
| --- | --- | --- | --- | --- | --- | --- | --- | --- | --- |
| Au–Cl | 2.345 | 2 | 0.0020 | 0.0021 | 0.0027 | 0.0036 | 0.0050 | 0.0065 | 94% |
| Au–Cl | 2.345 | 2 | 0.0020 | 0.0021 | 0.0027 | 0.0035 | 0.0050 | 0.0064 | 94% |
| Au–I | 2.575 | 2 | 0.0013 | 0.0016 | 0.0024 | 0.0034 | 0.0050 | 0.0066 | 94% |
| Au–I | 2.575 | 2 | 0.0013 | 0.0016 | 0.0024 | 0.0034 | 0.0050 | 0.0066 | 94% |
| Au–I | 2.600 | 2 | 0.0013 | 0.0016 | 0.0026 | 0.0037 | 0.0053 | 0.0071 | 93% |
| Au–I | 2.601 | 2 | 0.0013 | 0.0016 | 0.0026 | 0.0036 | 0.0053 | 0.0070 | 93% |
| Au–I | 2.602 | 2 | 0.0013 | 0.0016 | 0.0026 | 0.0037 | 0.0054 | 0.0071 | 93% |
| Au–I | 2.604 | 2 | 0.0013 | 0.0017 | 0.0026 | 0.0037 | 0.0055 | 0.0072 | 92% |
| Au–I | 2.604 | 2 | 0.0013 | 0.0017 | 0.0026 | 0.0037 | 0.0055 | 0.0072 | 93% |
| Au–I | 2.604 | 2 | 0.0013 | 0.0016 | 0.0026 | 0.0037 | 0.0054 | 0.0071 | 93% |

Where a shell is narrow, a measurement sees its thermal σ² and the static variance of its lengths added together. By kind, and split at any gap of over 0.2 Å, these are:

| Pair | Contacts in the primitive cell | Mean length (Å) | Static variance (Å²) | Thermal σ² at 20 K (Å²) | At 300 K | Range of lengths (Å) | Range of σ² at 300 K |
| --- | --- | --- | --- | --- | --- | --- | --- |
| Au–Cl | 4 | 2.345 | 0.0000 | 0.0020 | 0.0036 | 2.345 to 2.345 | 0.0035 to 0.0036 |
| Au–I | 16 | 2.596 | 0.0001 | 0.0013 | 0.0036 | 2.575 to 2.604 | 0.0034 to 0.0037 |

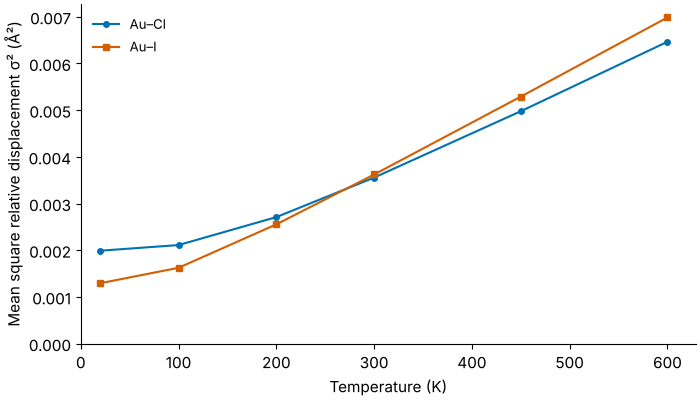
The mean σ² of each kind of near contact in S531. A stiff bond has a small value that rises slowly.

#### Pair distribution

Every pair within 13.5 Å adds a Gaussian of variance σ² at its distance. With ρᵢⱼ(r) the pairs of two elements per Å and per atom, each counted from both of its atoms, ρ the atoms per Å³ and w an element's weight, G(r) = Σ wᵢ·wⱼ·ρᵢⱼ(r)/(⟨w⟩²·r) − 4πr·ρ. Here ρ = 1/30.123. For X-rays w is taken as the atomic number, and for neutrons it is the natural element's scattering length in pymatgen's table. At 300 K, in 1/Å²:

| r (Å) | X-rays | neutrons |
| --- | --- | --- |
| 1.20 | −0.50 | −0.50 |
| 1.30 | −0.54 | −0.54 |
| 1.40 | −0.58 | −0.58 |
| 1.50 | −0.63 | −0.63 |
| 1.60 | −0.67 | −0.67 |
| 1.70 | −0.71 | −0.71 |
| 1.80 | −0.75 | −0.75 |
| 1.90 | −0.79 | −0.79 |
| 2.00 | −0.83 | −0.83 |
| 2.10 | −0.88 | −0.88 |
| 2.20 | −0.90 | −0.82 |
| 2.30 | −0.66 | 0.39 |
| 2.40 | −0.72 | 0.15 |
| 2.50 | 0.33 | 0.09 |
| 2.60 | 3.33 | 2.40 |
| 2.70 | 0.31 | 0.00 |
| 2.80 | 0.06 | −0.23 |
| 2.90 | 0.95 | 0.45 |
| 3.00 | 1.37 | 0.76 |
| 3.10 | 0.86 | 0.36 |
| 3.20 | −0.10 | −0.38 |
| 3.30 | −0.86 | −0.94 |
| 3.40 | −1.20 | −1.12 |
| 3.50 | −1.23 | −0.98 |
| 3.60 | −1.00 | −0.56 |
| 3.70 | −0.51 | 0.06 |
| 3.80 | 0.21 | 0.75 |
| 3.90 | 0.99 | 1.33 |
| 4.00 | 1.59 | 1.65 |
| 4.10 | 1.84 | 1.66 |
| 4.20 | 1.66 | 1.39 |
| 4.30 | 1.07 | 0.86 |
| 4.40 | 0.23 | 0.17 |
| 4.50 | −0.57 | −0.45 |
| 4.60 | −1.07 | −0.81 |
| 4.70 | −1.16 | −0.83 |
| 4.80 | −0.93 | −0.54 |
| 4.90 | −0.62 | −0.13 |
| 5.00 | −0.55 | −0.32 |
| 5.10 | −0.57 | −0.61 |
| 5.20 | −0.60 | −0.68 |
| 5.30 | −1.04 | −0.96 |
| 5.40 | −1.31 | −1.06 |
| 5.50 | −1.19 | −0.82 |
| 5.60 | −0.73 | −0.39 |
| 5.70 | −0.05 | 0.12 |
| 5.80 | 0.58 | 0.53 |
| 5.90 | 0.85 | 0.63 |
| 6.00 | 0.63 | 0.38 |
| 6.10 | 0.09 | −0.07 |
| 6.20 | −0.40 | −0.44 |
| 6.30 | −0.54 | −0.50 |
| 6.40 | −0.20 | −0.21 |
| 6.50 | 0.43 | 0.27 |
| 6.60 | 0.98 | 0.67 |
| 6.70 | 1.15 | 0.78 |
| 6.80 | 0.87 | 0.57 |
| 6.90 | 0.34 | 0.20 |
| 7.00 | −0.15 | −0.16 |
| 7.10 | −0.46 | −0.40 |
| 7.20 | −0.56 | −0.52 |
| 7.30 | −0.53 | −0.52 |
| 7.40 | −0.39 | −0.34 |
| 7.50 | −0.12 | 0.02 |
| 7.60 | 0.25 | 0.49 |
| 7.70 | 0.57 | 0.88 |
| 7.80 | 0.71 | 0.99 |
| 7.90 | 0.58 | 0.76 |
| 8.00 | 0.28 | 0.32 |

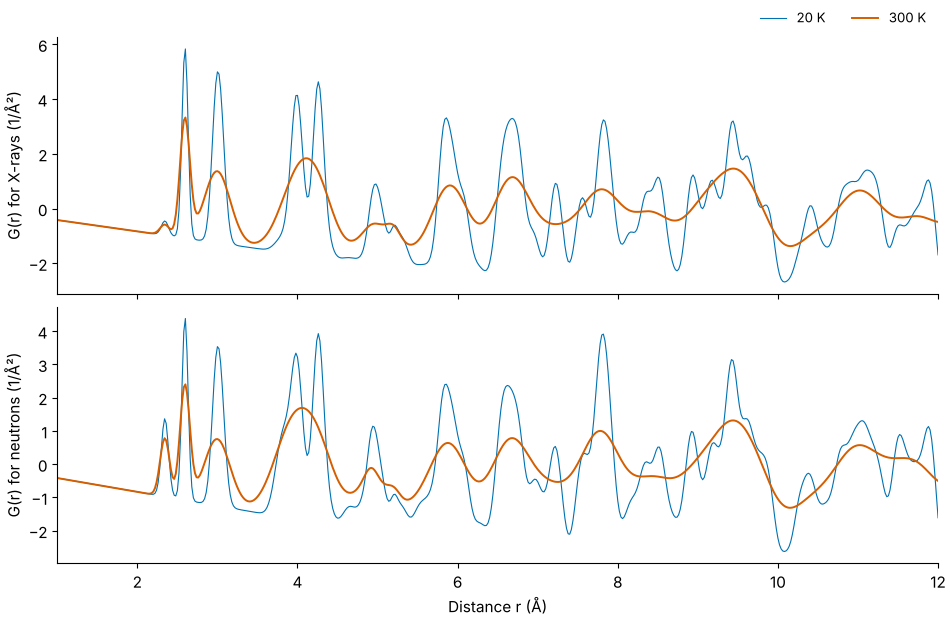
The reduced pair distribution function of S531 at 20 and 300 K, weighted for X-rays and for neutrons. The peaks' widths come from harmonic vibration alone, with no instrument's blur.

#### Kinetic energies and isotopes

An atom's kinetic energy K is half of its share of every mode's energy, and its mean force constant is its mass times its mean square angular frequency. K exceeds the classical 3kT/2 by an amount that, when hot, goes as the force constant over the mass, so among one element's sites the stiffest draws the heavy isotopes most. Modes too soft to count elsewhere are given their classical energy here. For a nominal isotope one unit heavier than the element's mean mass m, whether or not it has one, ln β = (K/kT − 3/2)/(m + 1), to first order in the mass. For the first site below at 300 K that is (42.294/25.852 − 1.5)/(35.45 + 1) = 3.73×10⁻³. Between two phases at equilibrium the difference of their 1000 ln β is the vibrational part of the fractionation, per thousand. In the heaviest elements the nucleus's size matters more.

| Element | Atoms | Nearest neighbour (Å) | K at 20 K (meV) | K at 300 K | K at 600 K | Force constant (N/m) | 1000 ln β at 300 K | At 600 K |
| --- | --- | --- | --- | --- | --- | --- | --- | --- |
| Cl | 1 | 2.345 | 18.244 | 42.294 | 79.353 | 102 | 3.73 | 0.95 |
| Cl | 1 | 2.345 | 18.482 | 42.363 | 79.389 | 104 | 3.80 | 0.97 |
| I | 1 | 2.604 | 9.031 | 39.693 | 78.017 | 93 | 0.28 | 0.07 |
| I | 1 | 2.604 | 9.036 | 39.695 | 78.018 | 93 | 0.28 | 0.07 |
| I | 1 | 2.600 | 9.159 | 39.718 | 78.030 | 96 | 0.28 | 0.07 |
| I | 1 | 2.575 | 9.336 | 39.788 | 78.065 | 103 | 0.31 | 0.08 |
| I | 1 | 2.575 | 9.331 | 39.786 | 78.064 | 103 | 0.30 | 0.08 |
| I | 1 | 2.601 | 9.287 | 39.734 | 78.038 | 97 | 0.29 | 0.07 |
| I | 1 | 2.602 | 9.249 | 39.726 | 78.033 | 96 | 0.29 | 0.07 |
| I | 1 | 2.604 | 9.237 | 39.722 | 78.031 | 96 | 0.29 | 0.07 |
| Au | 2 | 2.602 | 6.873 | 39.383 | 77.861 | 95 | 0.12 | 0.03 |
| Au | 2 | 2.600 | 6.875 | 39.385 | 77.862 | 96 | 0.12 | 0.03 |
| Au | 2 | 2.345 | 6.979 | 39.464 | 77.904 | 109 | 0.13 | 0.03 |
| Au | 2 | 2.345 | 6.999 | 39.466 | 77.905 | 109 | 0.13 | 0.03 |
| Au | 2 | 2.601 | 6.950 | 39.391 | 77.865 | 97 | 0.12 | 0.03 |

### Limits

As a test, six supercells were drawn from the harmonic phonons' own distribution of displacements, with zero-point motion. This is the rms force that the harmonic constants miss in them, as a share of the whole, at the first of 100, 300 and 600 K where it passes 40%. The test's supercell is smaller than the phonons', and has harmonic constants of its own. A large share need not shift an element's mean frequency much.

| T (K) | All atoms of S531 | Cl | I | Au |
| --- | --- | --- | --- | --- |
| 300 | 41% | 30% | 30% | 47% |

The motion is harmonic, so the peaks are symmetric. These values have no error bar of their own. In S531 41% of the rms force at 300 K isn't harmonic, so its values at that temperature and above are rough. No separate long-range electric term is added to the phonons, so the splitting of longitudinal from transverse optical modes is missing at Γ and rough near it.

## Optical properties of Au5I4Cl in polymorph S531

It is one ordered structure, in space group Cmm2.

#### Set-up

The cell has 20 atoms, and these vectors in Å, which fix the axes x, y and z and all fractional coordinates: a₁ = (2.9703, -3.0462, 0.0000); a₂ = (2.9703, 3.0462, 0.0000); a₃ = (0.0000, 0.0000, 34.1001). The ground state is that of r²SCAN+rVV10 in VASP, at 600 eV on a 6×6×1 mesh, with 260 valence electrons.

```
       N       E                     dE             d eps       ncg     rms          rms(c)
DAV:   1    -0.702307373318E+03   -0.70231E+03   -0.61020E+00  5688   0.275E+01    0.150E+01
DAV:   2    -0.702197407303E+03    0.10997E+00   -0.57057E-01  6352   0.725E+00    0.828E+00
DAV:   3    -0.702182371029E+03    0.15036E-01   -0.23161E-01  7080   0.331E+00    0.159E+00
DAV:   4    -0.702182643370E+03   -0.27234E-03   -0.57555E-02  6824   0.206E+00    0.832E-01
DAV:   5    -0.702182930737E+03   -0.28737E-03   -0.62963E-03  7248   0.528E-01    0.321E-01
DAV:   6    -0.702182785145E+03    0.14559E-03   -0.80545E-04  5704   0.168E-01    0.222E-01
DAV:   7    -0.702182791770E+03   -0.66253E-05   -0.47765E-04  5912   0.914E-02    0.753E-02
DAV:   8    -0.702182794983E+03   -0.32127E-05   -0.83285E-05  4856   0.531E-02    0.404E-02
DAV:   9    -0.702182795858E+03   -0.87470E-06   -0.79494E-06  2712   0.227E-02
   1 F= -.70218280E+03 E0= -.70218280E+03  d E =-.497887E-90
```

Its density was then held while many empty bands were found on other meshes. ε₂ is the sum of the squared dipoles of all the vertical transitions at each energy, integrated by tetrahedra, and ε₁ follows from it by the Kramers–Kronig relation. This treats electrons and holes as independent, so it has no excitons, no local fields and no transitions that need a phonon. These are the optical run's main settings.

```
ENCUT = 600
NBANDS = 310
ISMEAR = -5
SIGMA = 0.03
METAGGA = R2SCAN
LUSE_VDW = True
BPARAM = 11.95
CPARAM = 0.0093
ICHARG = 11
LOPTICS = True
OMEGAMAX = 120
NEDOS = 12001
CSHIFT = 1e-06
```

#### Convergence

On the 7×7×1 mesh VASP's real part begins with the static tensor:

```
  frequency dependent      REAL DIELECTRIC FUNCTION (independent particle, no local field effects) density-density
     E(ev)        X           Y           Z          XY          YZ          ZX
    0.000000    6.956081    6.240085    6.955822    0.000000    0.000000    0.000000
```

On the 9×9×2 mesh VASP's real part begins with the static tensor:

```
  frequency dependent      REAL DIELECTRIC FUNCTION (independent particle, no local field effects) density-density
     E(ev)        X           Y           Z          XY          YZ          ZX
    0.000000    6.969688    6.262004    6.948580    0.000000    0.000000    0.000000
```

| Mesh | Distinct points | Bands | Complete to (eV) | Least direct gap (eV) | ε₁(0) along x | Along y | Along z | Mean |
| --- | --- | --- | --- | --- | --- | --- | --- | --- |
| 7×7×1 | 16 | 312 | 22.82 | 1.281 | 6.956 | 6.240 | 6.956 | 6.717 |
| 9×9×2 | 50 | 320 | 23.36 | 1.281 | 6.970 | 6.262 | 6.949 | 6.727 |

A run is complete up to its top band's lowest level, measured from the valence top. VASP rounds the number of bands up to suit its processors, so two meshes can have unlike numbers. The finer mesh is the one used from here on. As a check, the static limit was also summed directly from the dipoles at the mesh's points, as ε = 1 + (8π e²/V) Σ w r²/ΔE, where r² is the squared dipole as a mean over x, y and z, with e² = 14.400 eV Å, V = 617.10 Å³ and w each point's weight with its spins. That gives 6.757, against 6.727 from VASP. Up to 20 eV, where both runs are complete, this sum is 6.651 on the coarser mesh and 6.644 on the finer. The table shows how this sum and the oscillator strengths build up with the transitions' energy.

| Up to (eV) | ε₁(0) so far | Electrons' worth of strength |
| --- | --- | --- |
| 2 | 1.012 | 0.02 |
| 3 | 1.382 | 1.24 |
| 4 | 2.814 | 9.21 |
| 5 | 4.044 | 20.36 |
| 6 | 4.754 | 29.81 |
| 7 | 5.230 | 38.74 |
| 8 | 5.489 | 45.24 |
| 9 | 5.736 | 53.26 |
| 10 | 5.941 | 61.52 |
| 12 | 6.224 | 76.60 |
| 14 | 6.392 | 89.17 |
| 16 | 6.507 | 100.75 |
| 18 | 6.587 | 111.06 |
| 20 | 6.644 | 120.14 |
| 22 | 6.684 | 128.04 |
| 24 | 6.714 | 135.16 |
| 26 | 6.736 | 141.28 |
| 28 | 6.748 | 145.19 |
| 30 | 6.751 | 146.25 |
| all | 6.757 | 156.94 |

A complete set of bands would give about the cell's 260 electrons, so 103 are missing, all in transitions above 23.36 eV. One electron's strength at the energy ΔE adds (4π e² ħ²/mV)/ΔE² = 2.23 eV²/ΔE² to the static permittivity. So the permittivity here is too low, by at most 103 × 2.23/23.36² = 0.42, and by less as far as those transitions lie higher.

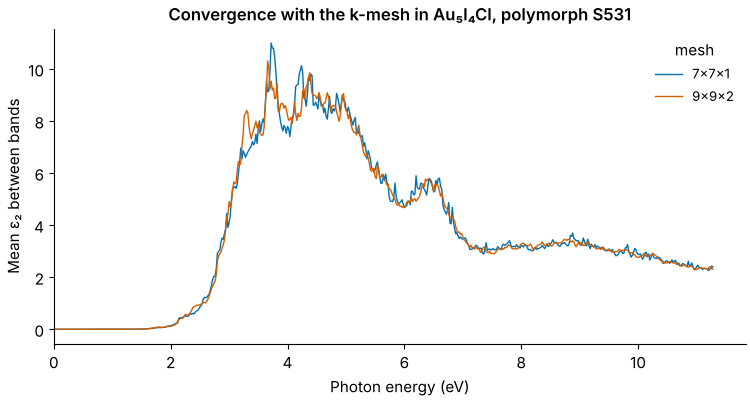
The mean ε₂ of transitions between bands on each k-mesh, as calculated, with no shift and no further smoothing.

#### The gap

The band edges were sought on the finer mesh and in a further run at the held density, at Γ and at the band edges' own points. These are VASP's levels in eV round the gap, where the edges and the least direct gap lie.

```
 k-point     2 :       0.0000    0.0000   -0.5000
  band No.  band energies     occupation
    129       3.8200      2.00000
    130       3.8959      2.00000
    131       5.1877      0.00000
    132       5.3246      0.00000
 k-point     5 :       0.4444    0.0000    0.0000
  band No.  band energies     occupation
    129       2.8045      2.00000
    130       2.8226      2.00000
    131       4.9828      0.00000
    132       5.1088      0.00000
 k-point     1 :       0.0000    0.0000    0.0000
  band No.  band energies     occupation
    129       3.8200      2.00000
    130       3.8957      2.00000
    131       5.1767      0.00000
    132       5.3475      0.00000
```

So r²SCAN+rVV10 has the valence top at (0, 0, -0.5) and the conduction bottom at (0.444, 0, 0), and its gap is 4.9828 − 3.8959 = 1.087 eV. The least direct gap is 1.281 eV, at Γ.

A semilocal functional tends to make gaps too narrow, so the levels were calculated again in the hybrid HSE06. A gap needs fewer k-points than a spectrum does. It was run at 500 eV on a 4×4×1 mesh, with the band edges' own points added at no weight where the mesh lacks them. r²SCAN was run first with the same settings and no rVV10, to give the starting orbitals and a gap to compare with.

```
 k-point     8 :       0.0000    0.0000   -0.5000
  band No.  band energies     occupation
    129       3.8318      2.00000
    130       3.9092      2.00000
    131       5.2253      0.00000
    132       5.3836      0.00000
 k-point     9 :       0.5000    0.1667    0.0000
  band No.  band energies     occupation
    129       2.6643      2.00000
    130       2.8414      2.00000
    131       5.0249      0.00000
    132       5.2887      0.00000
 k-point     1 :       0.0000    0.0000    0.0000
  band No.  band energies     occupation
    129       3.8318      2.00000
    130       3.9090      2.00000
    131       5.2148      0.00000
    132       5.4067      0.00000
```

Its gap is 5.0249 − 3.9092 = 1.116 eV, and its least direct gap among these few points 1.306 eV. The hybrid then took these settings and cycles.

```
ENCUT = 500
NBANDS = 152
GGA = PE
LHFCALC = True
HFSCREEN = 0.20787
PRECFOCK = Fast
```

```
       N       E                     dE             d eps       ncg     rms          rms(c)
DAV:   1    -0.346294839329E+02   -0.34629E+02   -0.42110E+00  4328   0.226E+01    0.132E+01
DAV:   2    -0.347011747231E+02   -0.71691E-01   -0.40492E-01  4488   0.273E+00    0.108E+01
DAV:   3    -0.347022705463E+02   -0.10958E-02   -0.38147E-02  4976   0.113E+00    0.795E+00
DAV:   4    -0.347011027047E+02    0.11678E-02   -0.36469E-03  2952   0.508E-01    0.569E+00
DAV:   5    -0.347014431156E+02   -0.34041E-03   -0.68643E-03  2680   0.353E-01    0.433E+00
DAV:   6    -0.347020175947E+02   -0.57448E-03   -0.12758E-03  2008   0.266E-01    0.334E+00
DAV:   7    -0.347023775584E+02   -0.35996E-03   -0.70626E-04  1632   0.252E-01    0.252E+00
DAV:   8    -0.347026216716E+02   -0.24411E-03   -0.60561E-04  1584   0.256E-01    0.193E+00
DAV:   9    -0.347027931765E+02   -0.17150E-03   -0.53933E-04  1616   0.225E-01
   1 F= -.34702793E+02 E0= -.34702793E+02  d E =-.978184E-13
```

These are its levels at every point that was run.

```
 k-point     1 :       0.0000    0.0000    0.0000
  band No.  band energies     occupation
    129       3.4838      2.00000
    130       3.5622      2.00000
    131       5.4806      0.00000
    132       5.6254      0.00000
 k-point     2 :       0.2500    0.0000    0.0000
  band No.  band energies     occupation
    129       2.8359      2.00000
    130       2.9397      2.00000
    131       5.8523      0.00000
    132       5.8706      0.00000
 k-point     3 :       0.5000    0.0000    0.0000
  band No.  band energies     occupation
    129       2.3347      2.00000
    130       2.3463      2.00000
    131       5.3217      0.00000
    132       5.3353      0.00000
 k-point     4 :       0.2500    0.2500    0.0000
  band No.  band energies     occupation
    129       2.6764      2.00000
    130       2.9355      2.00000
    131       5.6705      0.00000
    132       6.0354      0.00000
 k-point     5 :       0.5000    0.2500    0.0000
  band No.  band energies     occupation
    129       2.4468      2.00000
    130       2.4631      2.00000
    131       5.3952      0.00000
    132       5.7373      0.00000
 k-point     6 :      -0.2500    0.2500    0.0000
  band No.  band energies     occupation
    129       2.7838      2.00000
    130       2.9731      2.00000
    131       5.9811      0.00000
    132       6.1037      0.00000
 k-point     7 :       0.5000    0.5000    0.0000
  band No.  band energies     occupation
    129       3.0470      2.00000
    130       3.2661      2.00000
    131       5.5625      0.00000
    132       5.6907      0.00000
 k-point     8 :       0.0000    0.0000   -0.5000
  band No.  band energies     occupation
    129       3.4838      2.00000
    130       3.5624      2.00000
    131       5.4936      0.00000
    132       5.6000      0.00000
 k-point     9 :       0.5000    0.1667    0.0000
  band No.  band energies     occupation
    129       2.2443      2.00000
    130       2.4104      2.00000
    131       5.3212      0.00000
    132       5.6038      0.00000
```

The valence top lies at (0, 0, -0.5) and the conduction bottom at (0.5, 0.167, 0), so the gap is 5.3212 − 3.5624 = 1.759 eV. Among these points the least direct gap is 1.918 eV, at Γ. At the same settings the hybrid thus changes the gap by +0.643 eV. Those settings, with no rVV10, a lower cutoff and fewer points, take the gap from r²SCAN+rVV10's 1.087 to 1.116 eV, which no error bar here covers. Against the gap of the spectrum's own bands, HSE06's lies 1.7588 − 1.0869 = 0.6719 eV higher. Moving all their empty levels up by that puts their least direct gap at 1.281 + 0.672 = 1.95 eV.

For an error bar both were run again on a 3×3×1 mesh. First r²SCAN, then HSE06:

```
 k-point     5 :       0.0000    0.0000   -0.5000
  band No.  band energies     occupation
    129       3.8474      2.00000
    130       3.9234      2.00000
    131       5.2202      0.00000
    132       5.3789      0.00000
 k-point     6 :       0.5000    0.1667    0.0000
  band No.  band energies     occupation
    129       2.6790      2.00000
    130       2.8584      2.00000
    131       5.0165      0.00000
    132       5.2803      0.00000
```

```
 k-point     1 :       0.0000    0.0000    0.0000
  band No.  band energies     occupation
    129       3.4897      2.00000
    130       3.5680      2.00000
    131       5.4819      0.00000
    132       5.6263      0.00000
 k-point     6 :       0.5000    0.1667    0.0000
  band No.  band energies     occupation
    129       2.2572      2.00000
    130       2.4246      2.00000
    131       5.3148      0.00000
    132       5.5984      0.00000
```

Here the gaps are 5.0165 − 3.9234 = 1.093 eV and 5.3148 − 3.5680 = 1.747 eV, so the hybrid's change is +0.654 eV. HSE06's gaps on the two meshes differ by |1.7588 − 1.7468| = 0.0120 eV.

Heavy atoms' orbitals make up part of the band edges, so r²SCAN was also run with spinors and spin–orbit coupling, self-consistently on a 3×3×1 mesh with the band edges' own points added. Without the coupling it gave edges that are already printed above. These are the edges with it, where each level holds one electron.

```
 k-point     5 :       0.0000    0.0000   -0.5000
  band No.  band energies     occupation
    257       3.9178      1.00000
    258       3.9178      1.00000
    259       4.0404      1.00000
    260       4.0404      1.00000
    261       5.2322      0.00000
    262       5.2322      0.00000
    263       5.3725      0.00000
    264       5.3725      0.00000
 k-point     6 :       0.5000    0.1667    0.0000
  band No.  band energies     occupation
    257       2.8249      1.00000
    258       2.8405      1.00000
    259       2.9540      1.00000
    260       2.9599      1.00000
    261       5.0078      0.00000
    262       5.0165      0.00000
    263       5.2665      0.00000
    264       5.2691      0.00000
```

The gap goes from 5.0165 − 3.9234 = 1.093 eV to 5.0078 − 4.0404 = 0.967 eV, a change of -0.126 eV. Added to HSE06's gap, that gives 1.63 eV. The spectrum below leaves the coupling out.

#### Which transitions are allowed

A transition's oscillator strength along an axis is f = ΔE |r|² / (ħ²/2m), with r the dipole between its two states, read from VASP's file WAVEDER. It is added up over degenerate levels, for one spin. ħ²/2m is 3.810 eV Å². Here and below, physical constants are CODATA's. V1 is the highest filled band and C1 the lowest empty one. Here a transition counts as allowed if f reaches 0.05 along some axis, as forbidden if it stays under 0.001, and as weak in between. These are the lowest at the points of the further run, among those from at most the 11 highest filled bands to at most the 7 lowest empty ones, with r²SCAN+rVV10's own energies.

At Γ:

| ΔE (eV) | From | To | r² along x, y, z (Å²) | f along x | f along y | f along z | Kind |
| --- | --- | --- | --- | --- | --- | --- | --- |
| 1.281 | V1 (Au d 54% and I p 42%) | C1 (Au d 40%, I p 16%, Au s 13%, Cl p 11% and I s 10%) | 0.1079, 0.0000, 0.0000 | 0.0363 | 0.0000 | 0.0000 | weak |
| 1.357 | V2 (Au d 54% and I p 42%) | C1 (Au d 40%, I p 16%, Au s 13%, Cl p 11% and I s 10%) | 0.0000, 0.1314, 0.0000 | 0.0000 | 0.0468 | 0.0000 | weak |
| 1.452 | V1 (Au d 54% and I p 42%) | C2 (Au d 26%, I p 21%, Au p 20% and Au s 12%) | 0.0031, 0.0000, 0.0000 | 0.0012 | 0.0000 | 0.0000 | weak |
| 1.515 | V3 (Au d 55% and I p 41%) | C1 (Au d 40%, I p 16%, Au s 13%, Cl p 11% and I s 10%) | 0.1334, 0.0000, 0.0000 | 0.0530 | 0.0000 | 0.0000 | allowed |
| 1.528 | V2 (Au d 54% and I p 42%) | C2 (Au d 26%, I p 21%, Au p 20% and Au s 12%) | 0.0000, 0.0648, 0.0000 | 0.0000 | 0.0260 | 0.0000 | weak |
| 1.685 | V3 (Au d 55% and I p 41%) | C2 (Au d 26%, I p 21%, Au p 20% and Au s 12%) | 0.4714, 0.0000, 0.0000 | 0.2085 | 0.0000 | 0.0000 | allowed |
| 2.010 | V4 (I p 76% and Au d 24%) | C1 (Au d 40%, I p 16%, Au s 13%, Cl p 11% and I s 10%) | 0.0000, 0.0285, 0.0000 | 0.0000 | 0.0150 | 0.0000 | weak |
| 2.028 | V1 (Au d 54% and I p 42%) | C3 (Au d 30%, I p 21%, I s 19%, Au s 13% and Au p 11%) | 0.1561, 0.0000, 0.0000 | 0.0831 | 0.0000 | 0.0000 | allowed |
| 2.060 | V5 (Au d 55% and I p 35%) | C1 (Au d 40%, I p 16%, Au s 13%, Cl p 11% and I s 10%) | 0.0638, 0.0000, 0.0000 | 0.0345 | 0.0000 | 0.0000 | weak |
| 2.104 | V2 (Au d 54% and I p 42%) | C3 (Au d 30%, I p 21%, I s 19%, Au s 13% and Au p 11%) | 0.0000, 0.4416, 0.0000 | 0.0000 | 0.2439 | 0.0000 | allowed |
| 2.181 | V4 (I p 76% and Au d 24%) | C2 (Au d 26%, I p 21%, Au p 20% and Au s 12%) | 0.0000, 0.0073, 0.0000 | 0.0000 | 0.0042 | 0.0000 | weak |
| 2.231 | V5 (Au d 55% and I p 35%) | C2 (Au d 26%, I p 21%, Au p 20% and Au s 12%) | 0.2161, 0.0000, 0.0000 | 0.1265 | 0.0000 | 0.0000 | allowed |

At (0, 0, -0.5):

| ΔE (eV) | From | To | r² along x, y, z (Å²) | f along x | f along y | f along z | Kind |
| --- | --- | --- | --- | --- | --- | --- | --- |
| 1.292 | V1 (Au d 54% and I p 42%) | C1 (Au d 40%, I p 16%, Au s 13%, Cl p 11% and I s 10%) | 0.0309, 0.0000, 0.0000 | 0.0105 | 0.0000 | 0.0000 | weak |
| 1.368 | V2 (Au d 54% and I p 42%) | C1 (Au d 40%, I p 16%, Au s 13%, Cl p 11% and I s 10%) | 0.0000, 0.1922, 0.0000 | 0.0000 | 0.0690 | 0.0000 | allowed |
| 1.429 | V1 (Au d 54% and I p 42%) | C2 (Au d 27%, I p 21%, Au p 19% and Au s 12%) | 0.0545, 0.0000, 0.0000 | 0.0204 | 0.0000 | 0.0000 | weak |
| 1.505 | V2 (Au d 54% and I p 42%) | C2 (Au d 27%, I p 21%, Au p 19% and Au s 12%) | 0.0000, 0.0187, 0.0000 | 0.0000 | 0.0074 | 0.0000 | weak |
| 1.526 | V3 (Au d 55% and I p 41%) | C1 (Au d 40%, I p 16%, Au s 13%, Cl p 11% and I s 10%) | 0.4038, 0.0000, 0.0000 | 0.1618 | 0.0000 | 0.0000 | allowed |
| 1.663 | V3 (Au d 55% and I p 41%) | C2 (Au d 27%, I p 21%, Au p 19% and Au s 12%) | 0.1044, 0.0000, 0.0000 | 0.0456 | 0.0000 | 0.0000 | weak |
| 2.021 | V4 (I p 75% and Au d 24%) | C1 (Au d 40%, I p 16%, Au s 13%, Cl p 11% and I s 10%) | 0.0000, 0.0006, 0.0000 | 0.0000 | 0.0003 | 0.0000 | forbidden |
| 2.065 | V5 (Au d 54% and I p 36%) | C1 (Au d 40%, I p 16%, Au s 13%, Cl p 11% and I s 10%) | 0.0910, 0.0000, 0.0000 | 0.0493 | 0.0000 | 0.0000 | weak |
| 2.158 | V4 (I p 75% and Au d 24%) | C2 (Au d 27%, I p 21%, Au p 19% and Au s 12%) | 0.0000, 0.0067, 0.0000 | 0.0000 | 0.0038 | 0.0000 | weak |
| 2.168 | V1 (Au d 54% and I p 42%) | C3 (Au p 33%, Au d 19%, I s 18% and I p 14%) | 0.2141, 0.0000, 0.0000 | 0.1218 | 0.0000 | 0.0000 | allowed |
| 2.202 | V5 (Au d 54% and I p 36%) | C2 (Au d 27%, I p 21%, Au p 19% and Au s 12%) | 0.0987, 0.0000, 0.0000 | 0.0570 | 0.0000 | 0.0000 | allowed |
| 2.212 | V1 (Au d 54% and I p 42%) | C4 (Au d 31%, I p 30%, I s 16% and Au s 13%) | 0.4658, 0.0000, 0.0000 | 0.2705 | 0.0000 | 0.0000 | allowed |

At (0.5, 0.167, 0):

| ΔE (eV) | From | To | r² along x, y, z (Å²) | f along x | f along y | f along z | Kind |
| --- | --- | --- | --- | --- | --- | --- | --- |
| 2.169 | V1 (I p 62% and Au d 34%) | C1 (Au s 27%, Au d 24%, Cl p 17% and I p 13%) | 0.0000, 0.0001, 0.0003 | 0.0000 | 0.0001 | 0.0002 | forbidden |
| 2.346 | V2 (I p 55% and Au d 37%) | C1 (Au s 27%, Au d 24%, Cl p 17% and I p 13%) | 0.0011, 0.0572, 0.0137 | 0.0006 | 0.0352 | 0.0084 | weak |
| 2.354 | V3 (I p 51% and Au d 40%) | C1 (Au s 27%, Au d 24%, Cl p 17% and I p 13%) | 0.0540, 0.0052, 0.0136 | 0.0334 | 0.0032 | 0.0084 | weak |
| 2.371 | V4 (I p 59% and Au d 35%) | C1 (Au s 27%, Au d 24%, Cl p 17% and I p 13%) | 0.0662, 0.0006, 0.1007 | 0.0412 | 0.0003 | 0.0626 | allowed |
| 2.391 | V5 (I p 55% and Au d 38%) | C1 (Au s 27%, Au d 24%, Cl p 17% and I p 13%) | 0.0056, 0.0009, 0.0018 | 0.0035 | 0.0006 | 0.0011 | weak |
| 2.438 | V1 (I p 62% and Au d 34%) | C2 (Au s 26%, Au d 23%, I p 20% and Cl p 16%) | 0.0006, 0.0001, 0.0013 | 0.0004 | 0.0000 | 0.0008 | forbidden |
| 2.616 | V2 (I p 55% and Au d 37%) | C2 (Au s 26%, Au d 23%, I p 20% and Cl p 16%) | 0.0019, 0.0078, 0.0466 | 0.0013 | 0.0054 | 0.0320 | weak |
| 2.624 | V3 (I p 51% and Au d 40%) | C2 (Au s 26%, Au d 23%, I p 20% and Cl p 16%) | 0.0188, 0.0001, 0.0093 | 0.0130 | 0.0001 | 0.0064 | weak |
| 2.624 | V6 (I p 49% and Au d 41%) | C1 (Au s 27%, Au d 24%, Cl p 17% and I p 13%) | 0.0003, 0.0011, 0.0008 | 0.0002 | 0.0008 | 0.0006 | forbidden |
| 2.640 | V4 (I p 59% and Au d 35%) | C2 (Au s 26%, Au d 23%, I p 20% and Cl p 16%) | 0.0833, 0.0003, 0.0035 | 0.0577 | 0.0002 | 0.0024 | allowed |
| 2.661 | V5 (I p 55% and Au d 38%) | C2 (Au s 26%, Au d 23%, I p 20% and Cl p 16%) | 0.0026, 0.0089, 0.0027 | 0.0018 | 0.0062 | 0.0019 | weak |
| 2.871 | V1 (I p 62% and Au d 34%) | C3 (I p 37%, Au s 24% and Au d 20%) | 0.0029, 0.0100, 0.1458 | 0.0022 | 0.0075 | 0.1099 | allowed |

The lowest transition, at Γ, goes from Au d 54% and I p 42% to Au d 40%, I p 16%, Au s 13%, Cl p 11% and I s 10%. It is weak, with f = 0.036 along x. The lowest allowed one at the points listed lies 0.087 eV higher, at (0, 0, -0.5).

#### The spectrum

These are rows of VASP's imaginary part, every 0.1 eV and then every 0.5, on the 9×9×2 mesh, from just under the gap, before any shift.

```
  frequency dependent IMAGINARY DIELECTRIC FUNCTION (independent particle, no local field effects) density-density
     E(ev)      X         Y         Z        XY        YZ        ZX
    1.000000    0.000000    0.000000    0.000000    0.000000    0.000000    0.000000
    1.100000    0.000000    0.000000    0.000000    0.000000    0.000000    0.000000
    1.200000    0.000000    0.000000    0.000000    0.000000    0.000000    0.000000
    1.300000    0.000561    0.000020    0.000039    0.000000    0.000000    0.000000
    1.400000    0.004800    0.002993    0.001157    0.000000    0.000000    0.000000
    1.500000    0.010112    0.009543    0.003975    0.000000    0.000000    0.000000
    1.600000    0.028238    0.016533    0.008967    0.000000    0.000000    0.000000
    1.700000    0.078659    0.025545    0.048779    0.000000    0.000000    0.000000
    1.800000    0.139443    0.026770    0.065656    0.000000    0.000000    0.000000
    1.900000    0.134811    0.036101    0.075773    0.000000    0.000000    0.000000
    2.000000    0.206482    0.048105    0.091485    0.000000    0.000000    0.000000
    2.100000    0.333866    0.180143    0.165903    0.000000    0.000000    0.000000
    2.200000    0.580686    0.240992    0.406568    0.000000    0.000000    0.000000
    2.300000    0.715886    0.512607    0.322716    0.000000    0.000000    0.000000
    2.400000    1.246649    0.874001    0.456514    0.000000    0.000000    0.000000
    2.500000    1.373672    0.902970    0.538316    0.000000    0.000000    0.000000
    2.600000    1.514647    0.949476    0.565034    0.000000    0.000000    0.000000
    2.700000    2.121999    1.739630    0.820677    0.000000    0.000000    0.000000
    2.800000    2.970923    3.638006    1.363954    0.000000    0.000000    0.000000
    2.900000    3.973942    4.080589    1.776127    0.000000    0.000000    0.000000
    3.000000    4.942736    7.154277    2.631758    0.000000    0.000000    0.000000
    3.100000    6.653032    6.510806    3.426813    0.000000    0.000000    0.000000
    3.200000    7.673253    7.634481    3.652297    0.000000    0.000000    0.000000
    3.300000   10.214966   10.632187    4.263234    0.000000    0.000000    0.000000
    3.400000   10.136467    8.386104    4.181351    0.000000    0.000000    0.000000
    3.500000   10.920645    8.136656    4.821237    0.000000    0.000000    0.000000
    3.600000    9.190807    8.909175    4.947942    0.000000    0.000000    0.000000
    3.700000    9.558294    7.550413   10.091087    0.000000    0.000000    0.000000
    3.800000    8.500886    7.453070   10.691137    0.000000    0.000000    0.000000
    3.900000    9.165280    6.456596   10.391394    0.000000    0.000000    0.000000
    4.000000    8.749105    6.114267    9.829075    0.000000    0.000000    0.000000
    4.100000    8.196986    7.292085    9.367606    0.000000    0.000000    0.000000
    4.200000    7.779232    6.646953    9.939818    0.000000    0.000000    0.000000
    4.300000    6.951640    6.447151   13.154106    0.000000    0.000000    0.000000
    4.400000    8.687585    6.592109   13.146322    0.000000    0.000000    0.000000
    4.500000    9.467395    7.165422    9.731103    0.000000    0.000000    0.000000
    4.600000    9.398024    7.496946    8.630397    0.000000    0.000000    0.000000
    4.700000    9.878491    8.150756    9.130270    0.000000    0.000000    0.000000
    4.800000    9.248943    7.929070    8.287751    0.000000    0.000000    0.000000
    4.900000    8.374977    7.428941    8.564116    0.000000    0.000000    0.000000
    5.000000    8.881705    7.192444    9.099434    0.000000    0.000000    0.000000
    5.100000    7.912905    6.320199    8.978397    0.000000    0.000000    0.000000
    5.200000    7.868268    5.784806    9.428004    0.000000    0.000000    0.000000
    5.300000    7.072986    5.170735    8.117783    0.000000    0.000000    0.000000
    5.400000    6.322785    5.452734    7.530355    0.000000    0.000000    0.000000
    5.500000    5.718864    4.829859    6.948051    0.000000    0.000000    0.000000
    5.600000    5.376360    5.091278    6.901389    0.000000    0.000000    0.000000
    5.700000    5.131352    4.935461    6.513818    0.000000    0.000000    0.000000
    5.800000    4.743596    4.230105    6.362176    0.000000    0.000000    0.000000
    5.900000    4.623587    3.319128    6.702920    0.000000    0.000000    0.000000
    6.000000    4.470972    3.351214    6.159579    0.000000    0.000000    0.000000
    6.100000    4.430587    3.319719    6.749775    0.000000    0.000000    0.000000
    6.200000    4.704932    3.103747    6.906227    0.000000    0.000000    0.000000
    6.300000    5.148268    3.202942    8.224318    0.000000    0.000000    0.000000
    6.400000    5.026359    2.969725    9.412000    0.000000    0.000000    0.000000
    6.500000    4.289338    2.921935    8.583995    0.000000    0.000000    0.000000
    6.600000    4.788574    2.965189    8.056633    0.000000    0.000000    0.000000
    6.700000    4.454715    2.656913    6.819888    0.000000    0.000000    0.000000
    6.800000    3.761825    2.333424    6.822625    0.000000    0.000000    0.000000
    6.900000    3.571308    2.349898    5.432886    0.000000    0.000000    0.000000
    7.000000    3.370671    2.327414    4.993437    0.000000    0.000000    0.000000
    7.100000    3.297651    2.229006    4.205498    0.000000    0.000000    0.000000
    7.200000    3.009149    1.948645    4.298952    0.000000    0.000000    0.000000
    7.300000    2.742398    1.912090    4.194036    0.000000    0.000000    0.000000
    7.400000    2.698892    1.975720    4.228410    0.000000    0.000000    0.000000
    7.500000    2.683908    2.084055    3.982131    0.000000    0.000000    0.000000
    7.600000    2.699767    2.297048    4.219959    0.000000    0.000000    0.000000
    7.700000    2.700494    2.340040    4.205743    0.000000    0.000000    0.000000
    7.800000    2.657390    2.365614    4.677851    0.000000    0.000000    0.000000
    7.900000    2.678071    2.604140    4.106810    0.000000    0.000000    0.000000
    8.000000    2.747291    2.861581    4.205481    0.000000    0.000000    0.000000
    8.100000    2.747491    3.028412    3.876691    0.000000    0.000000    0.000000
    8.200000    2.777145    2.996224    3.479181    0.000000    0.000000    0.000000
    8.300000    2.908665    3.219891    3.559066    0.000000    0.000000    0.000000
    8.400000    2.965751    3.295809    3.396422    0.000000    0.000000    0.000000
    8.500000    3.079993    3.306074    3.315028    0.000000    0.000000    0.000000
    8.600000    3.331341    3.223636    3.340138    0.000000    0.000000    0.000000
    8.700000    3.451238    3.240791    3.358770    0.000000    0.000000    0.000000
    8.800000    3.598665    3.607078    3.218829    0.000000    0.000000    0.000000
    8.900000    3.425506    3.461071    3.221738    0.000000    0.000000    0.000000
    9.000000    3.289535    3.225666    3.120832    0.000000    0.000000    0.000000
    9.100000    3.215481    3.313359    3.102782    0.000000    0.000000    0.000000
    9.200000    2.997524    3.447581    3.083319    0.000000    0.000000    0.000000
    9.300000    2.976992    3.470912    2.788953    0.000000    0.000000    0.000000
    9.400000    3.271401    3.409264    2.881510    0.000000    0.000000    0.000000
    9.500000    3.155640    3.250866    2.629723    0.000000    0.000000    0.000000
    9.600000    3.061215    3.174087    2.676377    0.000000    0.000000    0.000000
    9.700000    3.099370    3.097310    2.921678    0.000000    0.000000    0.000000
    9.800000    3.006594    3.248498    2.912106    0.000000    0.000000    0.000000
    9.900000    2.871259    3.068201    2.953664    0.000000    0.000000    0.000000
   10.000000    2.762237    2.974117    2.506486    0.000000    0.000000    0.000000
   10.100000    3.119756    3.026117    2.568137    0.000000    0.000000    0.000000
   10.200000    2.976082    3.043122    2.572561    0.000000    0.000000    0.000000
   10.300000    2.959637    2.884962    2.662780    0.000000    0.000000    0.000000
   10.400000    2.808776    2.803936    2.340458    0.000000    0.000000    0.000000
   10.500000    2.694988    2.626248    2.282578    0.000000    0.000000    0.000000
   10.600000    2.607955    2.610427    2.418006    0.000000    0.000000    0.000000
   10.700000    2.554467    2.560150    2.259912    0.000000    0.000000    0.000000
   10.800000    2.557082    2.630000    2.223823    0.000000    0.000000    0.000000
   10.900000    2.575492    2.538644    2.219586    0.000000    0.000000    0.000000
   11.000000    2.401575    2.345894    2.125131    0.000000    0.000000    0.000000
   11.100000    2.418751    2.545139    2.085926    0.000000    0.000000    0.000000
   11.200000    2.231225    2.615232    2.120536    0.000000    0.000000    0.000000
   11.500000    2.233895    2.544861    2.167594    0.000000    0.000000    0.000000
   12.000000    1.994627    2.234558    1.852616    0.000000    0.000000    0.000000
   12.500000    1.814975    1.990364    1.662220    0.000000    0.000000    0.000000
   13.000000    1.724408    1.807386    1.485331    0.000000    0.000000    0.000000
   13.500000    1.655279    1.634539    1.419226    0.000000    0.000000    0.000000
   14.000000    1.562403    1.524873    1.334139    0.000000    0.000000    0.000000
   14.500000    1.367138    1.484463    1.242555    0.000000    0.000000    0.000000
   15.000000    1.371203    1.416269    1.255418    0.000000    0.000000    0.000000
   15.500000    1.366147    1.450123    1.216674    0.000000    0.000000    0.000000
   16.000000    1.210098    1.336486    1.158691    0.000000    0.000000    0.000000
   16.500000    1.084164    1.215596    1.029909    0.000000    0.000000    0.000000
   17.000000    1.027976    1.139646    0.925716    0.000000    0.000000    0.000000
   17.500000    0.959026    1.108404    0.892591    0.000000    0.000000    0.000000
   18.000000    1.047355    1.153407    0.787081    0.000000    0.000000    0.000000
   18.500000    0.953900    1.099335    0.725002    0.000000    0.000000    0.000000
   19.000000    0.855003    0.931131    0.661975    0.000000    0.000000    0.000000
   19.500000    0.765702    0.816712    0.658345    0.000000    0.000000    0.000000
   20.000000    0.720131    0.766265    0.669223    0.000000    0.000000    0.000000
   20.500000    0.676963    0.725214    0.639687    0.000000    0.000000    0.000000
   21.000000    0.682707    0.742326    0.567624    0.000000    0.000000    0.000000
   21.500000    0.648025    0.722769    0.542466    0.000000    0.000000    0.000000
   22.000000    0.634309    0.704680    0.502126    0.000000    0.000000    0.000000
   22.500000    0.591344    0.648123    0.478951    0.000000    0.000000    0.000000
   23.000000    0.549041    0.624143    0.459497    0.000000    0.000000    0.000000
```

Every transition under 30 eV was moved up by the 0.672 eV that brings the gap to HSE06's, with its dipole kept, and ε₁ was found again. That takes the mean static permittivity from 6.73 to 6.05, with principal values from 5.64 to 6.28.

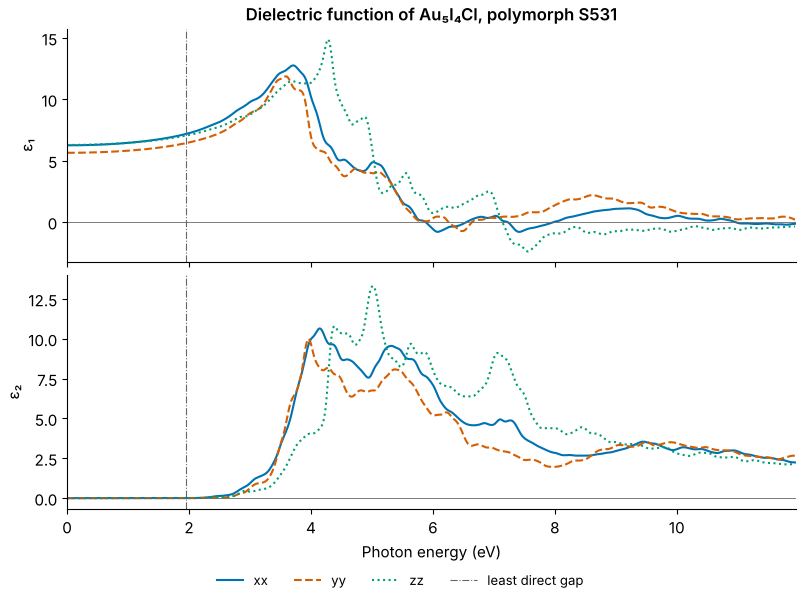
The real (top) and imaginary (bottom) diagonal parts of the dielectric tensor from independent transitions in r²SCAN+rVV10, moved up by 0.67 eV to HSE06's gap, smoothed by 0.05 eV.

The table gives the tensor that results, in the axes above, each value as a mean over 0.02 eV. The complex index is n + ik = √ε, the absorption coefficient is α = 4πk/λ, and the reflectance face on is |(√ε − 1)/(√ε + 1)|². In the table n, k and α are those of the mean of the tensor's diagonal, and R is the mean over its three principal polarisations.

| Energy (eV) | ε₁ xx | ε₁ yy | ε₁ zz | ε₂ xx | ε₂ yy | ε₂ zz | n | k | α (1/µm) | R (%) |
| --- | --- | --- | --- | --- | --- | --- | --- | --- | --- | --- |
| 0.0 | 6.25 | 5.64 | 6.28 | 0.00 | 0.00 | 0.00 | 2.460 | 0.000 | 0.00 | 17.8 |
| 0.5 | 6.29 | 5.68 | 6.32 | 0.00 | 0.00 | 0.00 | 2.469 | 0.000 | 0.00 | 17.9 |
| 1.0 | 6.45 | 5.81 | 6.45 | 0.00 | 0.00 | 0.00 | 2.497 | 0.000 | 0.00 | 18.3 |
| 1.1 | 6.49 | 5.85 | 6.49 | 0.00 | 0.00 | 0.00 | 2.505 | 0.000 | 0.00 | 18.4 |
| 1.2 | 6.54 | 5.89 | 6.53 | 0.00 | 0.00 | 0.00 | 2.514 | 0.000 | 0.00 | 18.5 |
| 1.3 | 6.60 | 5.94 | 6.58 | 0.00 | 0.00 | 0.00 | 2.524 | 0.000 | 0.00 | 18.7 |
| 1.4 | 6.66 | 5.99 | 6.63 | 0.00 | 0.00 | 0.00 | 2.535 | 0.000 | 0.00 | 18.8 |
| 1.5 | 6.73 | 6.05 | 6.69 | 0.00 | 0.00 | 0.00 | 2.548 | 0.000 | 0.00 | 19.0 |
| 1.6 | 6.81 | 6.12 | 6.75 | 0.00 | 0.00 | 0.00 | 2.561 | 0.000 | 0.00 | 19.2 |
| 1.7 | 6.90 | 6.19 | 6.82 | 0.00 | 0.00 | 0.00 | 2.577 | 0.000 | 0.00 | 19.4 |
| 1.8 | 7.00 | 6.28 | 6.90 | 0.00 | 0.00 | 0.00 | 2.593 | 0.000 | 0.00 | 19.6 |
| 1.9 | 7.11 | 6.37 | 6.99 | 0.00 | 0.00 | 0.00 | 2.612 | 0.000 | 0.00 | 19.9 |
| 2.0 | 7.24 | 6.48 | 7.09 | 0.00 | 0.00 | 0.00 | 2.633 | 0.000 | 0.00 | 20.2 |
| 2.1 | 7.38 | 6.60 | 7.20 | 0.01 | 0.00 | 0.00 | 2.657 | 0.001 | 0.02 | 20.5 |
| 2.2 | 7.55 | 6.73 | 7.32 | 0.01 | 0.01 | 0.01 | 2.683 | 0.002 | 0.04 | 20.9 |
| 2.3 | 7.74 | 6.87 | 7.47 | 0.03 | 0.02 | 0.01 | 2.713 | 0.004 | 0.09 | 21.3 |
| 2.4 | 7.95 | 7.04 | 7.62 | 0.10 | 0.02 | 0.07 | 2.746 | 0.011 | 0.28 | 21.7 |
| 2.5 | 8.13 | 7.24 | 7.75 | 0.14 | 0.03 | 0.07 | 2.776 | 0.014 | 0.37 | 22.1 |
| 2.6 | 8.41 | 7.48 | 7.94 | 0.17 | 0.04 | 0.08 | 2.819 | 0.017 | 0.45 | 22.7 |
| 2.7 | 8.73 | 7.79 | 8.18 | 0.23 | 0.07 | 0.10 | 2.870 | 0.023 | 0.64 | 23.3 |
| 2.8 | 9.17 | 8.15 | 8.49 | 0.48 | 0.27 | 0.22 | 2.934 | 0.055 | 1.56 | 24.2 |
| 2.9 | 9.44 | 8.44 | 8.65 | 0.68 | 0.26 | 0.53 | 2.975 | 0.082 | 2.42 | 24.7 |
| 3.0 | 9.84 | 8.88 | 8.73 | 0.87 | 0.64 | 0.35 | 3.027 | 0.102 | 3.10 | 25.4 |
| 3.1 | 9.96 | 9.08 | 9.07 | 1.26 | 0.96 | 0.49 | 3.065 | 0.147 | 4.62 | 25.9 |
| 3.2 | 10.32 | 9.46 | 9.36 | 1.39 | 0.95 | 0.56 | 3.120 | 0.155 | 5.03 | 26.6 |
| 3.3 | 10.94 | 10.28 | 9.83 | 1.60 | 1.13 | 0.62 | 3.222 | 0.174 | 5.81 | 27.8 |
| 3.4 | 11.56 | 11.11 | 10.39 | 2.34 | 1.83 | 0.94 | 3.329 | 0.255 | 8.80 | 29.2 |
| 3.5 | 12.29 | 11.39 | 10.83 | 3.46 | 3.64 | 1.46 | 3.417 | 0.418 | 14.82 | 30.6 |
| 3.6 | 12.42 | 12.24 | 11.35 | 4.11 | 4.73 | 1.90 | 3.502 | 0.511 | 18.64 | 31.8 |
| 3.7 | 12.98 | 10.57 | 11.56 | 5.30 | 6.15 | 2.86 | 3.489 | 0.684 | 25.64 | 32.5 |
| 3.8 | 12.45 | 10.87 | 11.35 | 7.24 | 6.79 | 3.39 | 3.499 | 0.830 | 31.95 | 33.2 |
| 3.9 | 12.17 | 11.00 | 11.24 | 8.71 | 8.99 | 3.91 | 3.537 | 1.019 | 40.26 | 34.7 |
| 4.0 | 9.79 | 6.37 | 11.01 | 10.36 | 9.74 | 4.25 | 3.257 | 1.246 | 50.51 | 34.7 |
| 4.1 | 9.20 | 6.12 | 11.87 | 10.53 | 8.43 | 4.22 | 3.239 | 1.192 | 49.55 | 34.2 |
| 4.2 | 6.82 | 5.64 | 12.80 | 10.34 | 7.74 | 4.53 | 3.140 | 1.200 | 51.09 | 33.9 |
| 4.3 | 6.41 | 4.92 | 16.96 | 9.43 | 8.53 | 8.72 | 3.346 | 1.329 | 57.92 | 36.3 |
| 4.4 | 5.37 | 4.82 | 10.53 | 9.95 | 7.79 | 10.44 | 3.047 | 1.541 | 68.74 | 35.2 |
| 4.5 | 4.88 | 3.66 | 9.17 | 8.57 | 7.85 | 10.66 | 2.889 | 1.562 | 71.26 | 34.4 |
| 4.6 | 4.71 | 3.81 | 8.82 | 8.78 | 6.49 | 10.49 | 2.840 | 1.512 | 70.48 | 33.2 |
| 4.7 | 4.45 | 4.45 | 7.67 | 8.61 | 6.19 | 9.31 | 2.764 | 1.454 | 69.28 | 32.0 |
| 4.8 | 4.24 | 4.15 | 7.91 | 8.23 | 6.64 | 10.77 | 2.789 | 1.532 | 74.54 | 33.0 |
| 4.9 | 4.14 | 3.92 | 9.44 | 7.66 | 6.50 | 10.83 | 2.829 | 1.472 | 73.12 | 32.6 |
| 5.0 | 5.30 | 3.92 | 6.27 | 7.67 | 7.22 | 13.16 | 2.815 | 1.661 | 84.17 | 34.3 |
| 5.1 | 4.52 | 4.39 | 2.37 | 8.22 | 6.80 | 12.07 | 2.602 | 1.735 | 89.68 | 34.6 |
| 5.2 | 4.18 | 3.85 | 2.58 | 9.49 | 7.54 | 9.99 | 2.570 | 1.752 | 92.33 | 35.0 |
| 5.3 | 3.33 | 3.49 | 2.97 | 9.61 | 7.87 | 8.56 | 2.504 | 1.733 | 93.11 | 34.4 |
| 5.4 | 2.34 | 2.26 | 2.70 | 8.98 | 8.05 | 8.70 | 2.382 | 1.800 | 98.52 | 35.1 |
| 5.5 | 1.43 | 1.27 | 3.64 | 9.22 | 8.15 | 8.12 | 2.331 | 1.822 | 101.58 | 35.6 |
| 5.6 | 1.43 | 1.02 | 4.57 | 8.93 | 7.35 | 10.07 | 2.391 | 1.837 | 104.26 | 36.1 |
| 5.7 | 0.60 | 0.37 | 2.28 | 8.90 | 6.97 | 8.84 | 2.167 | 1.901 | 109.80 | 36.6 |
| 5.8 | 0.09 | -0.01 | 2.28 | 7.68 | 6.14 | 8.95 | 2.052 | 1.850 | 108.74 | 36.0 |
| 5.9 | -0.12 | 0.03 | 1.17 | 7.80 | 5.73 | 9.56 | 2.008 | 1.916 | 114.60 | 36.8 |
| 6.0 | -0.40 | 0.36 | 0.67 | 7.18 | 4.97 | 7.89 | 1.856 | 1.799 | 109.40 | 34.6 |
| 6.1 | -0.75 | 0.42 | 0.87 | 5.96 | 5.20 | 7.13 | 1.772 | 1.721 | 106.39 | 33.6 |
| 6.2 | -0.59 | 0.91 | 1.30 | 5.59 | 5.29 | 7.12 | 1.811 | 1.656 | 104.06 | 32.3 |
| 6.3 | -0.37 | -0.27 | 1.24 | 5.55 | 5.02 | 7.12 | 1.747 | 1.688 | 107.81 | 33.3 |
| 6.4 | -0.32 | -0.59 | 1.20 | 5.09 | 4.91 | 6.48 | 1.672 | 1.643 | 106.55 | 32.6 |
| 6.5 | -0.12 | -0.89 | 1.47 | 4.74 | 4.03 | 6.33 | 1.610 | 1.562 | 102.93 | 31.6 |
| 6.6 | 0.17 | -0.23 | 1.61 | 4.58 | 3.23 | 6.37 | 1.624 | 1.455 | 97.35 | 28.6 |
| 6.7 | 0.40 | 0.27 | 2.14 | 4.54 | 3.39 | 6.44 | 1.706 | 1.404 | 95.37 | 27.0 |
| 6.8 | 0.57 | 0.16 | 2.03 | 4.56 | 3.32 | 7.10 | 1.731 | 1.442 | 99.40 | 27.7 |
| 6.9 | 0.25 | 0.37 | 2.59 | 4.53 | 3.10 | 7.38 | 1.758 | 1.423 | 99.53 | 27.3 |
| 7.0 | 0.34 | 0.27 | 2.24 | 4.36 | 3.14 | 9.13 | 1.813 | 1.529 | 108.46 | 28.9 |
| 7.1 | 0.30 | 0.44 | 0.18 | 5.41 | 2.96 | 8.87 | 1.740 | 1.651 | 118.78 | 30.5 |
| 7.2 | 0.19 | 0.46 | -0.46 | 4.87 | 2.89 | 8.92 | 1.677 | 1.658 | 121.00 | 30.5 |
| 7.3 | -0.29 | 0.35 | -1.63 | 4.94 | 2.77 | 7.75 | 1.526 | 1.689 | 124.98 | 31.9 |
| 7.4 | -0.91 | 0.49 | -1.75 | 4.32 | 2.72 | 6.87 | 1.409 | 1.646 | 123.43 | 32.0 |
| 7.5 | -0.66 | 0.68 | -2.19 | 3.79 | 2.37 | 6.78 | 1.352 | 1.596 | 121.34 | 30.6 |
| 7.6 | -0.46 | 0.88 | -2.32 | 3.55 | 2.45 | 5.19 | 1.255 | 1.486 | 114.43 | 29.6 |
| 7.7 | -0.42 | 0.81 | -1.96 | 3.26 | 2.32 | 4.69 | 1.213 | 1.412 | 110.16 | 28.3 |
| 7.8 | -0.33 | 0.78 | -1.13 | 3.12 | 2.13 | 4.30 | 1.217 | 1.307 | 103.33 | 25.6 |
| 7.9 | -0.17 | 1.15 | -1.00 | 2.99 | 1.98 | 4.46 | 1.251 | 1.255 | 100.48 | 23.9 |
| 8.0 | 0.12 | 1.39 | -0.77 | 2.90 | 1.95 | 4.22 | 1.281 | 1.179 | 95.63 | 22.1 |
| 8.1 | 0.16 | 1.63 | -0.98 | 2.67 | 1.99 | 4.16 | 1.270 | 1.159 | 95.12 | 22.1 |
| 8.2 | 0.38 | 1.81 | -0.70 | 2.68 | 2.11 | 3.94 | 1.313 | 1.108 | 92.06 | 20.9 |
| 8.3 | 0.41 | 1.87 | -0.47 | 2.68 | 2.43 | 4.15 | 1.368 | 1.127 | 94.79 | 21.1 |
| 8.4 | 0.57 | 1.87 | -0.40 | 2.68 | 2.33 | 4.43 | 1.396 | 1.127 | 95.91 | 20.7 |
| 8.5 | 0.68 | 2.04 | -1.01 | 2.69 | 2.38 | 4.40 | 1.374 | 1.148 | 98.88 | 21.8 |
| 8.6 | 0.83 | 2.22 | -0.86 | 2.62 | 2.65 | 3.99 | 1.397 | 1.105 | 96.31 | 21.3 |
| 8.7 | 0.88 | 2.14 | -0.93 | 2.77 | 3.02 | 4.13 | 1.428 | 1.158 | 102.09 | 22.4 |
| 8.8 | 1.01 | 1.97 | -1.00 | 2.78 | 3.08 | 3.81 | 1.406 | 1.146 | 102.18 | 22.4 |
| 8.9 | 1.01 | 1.92 | -0.84 | 2.82 | 3.06 | 3.41 | 1.392 | 1.112 | 100.31 | 21.8 |
| 9.0 | 1.09 | 1.91 | -0.76 | 2.94 | 3.28 | 3.59 | 1.433 | 1.142 | 104.14 | 22.2 |
| 9.1 | 1.13 | 1.66 | -0.72 | 3.05 | 3.26 | 3.37 | 1.413 | 1.142 | 105.36 | 22.2 |
| 9.2 | 1.13 | 1.49 | -0.54 | 3.11 | 3.20 | 3.32 | 1.410 | 1.138 | 106.09 | 21.8 |
| 9.3 | 1.03 | 1.53 | -0.63 | 3.35 | 3.24 | 3.38 | 1.420 | 1.171 | 110.38 | 22.7 |
| 9.4 | 0.95 | 1.63 | -0.68 | 3.56 | 3.35 | 3.38 | 1.435 | 1.195 | 113.83 | 23.4 |
| 9.5 | 0.59 | 1.36 | -0.71 | 3.56 | 3.61 | 3.09 | 1.388 | 1.231 | 118.56 | 24.5 |
| 9.6 | 0.58 | 1.06 | -0.63 | 3.37 | 3.21 | 3.04 | 1.334 | 1.202 | 116.96 | 23.6 |
| 9.7 | 0.35 | 1.29 | -0.55 | 3.31 | 3.48 | 3.17 | 1.361 | 1.220 | 119.92 | 23.9 |
| 9.8 | 0.26 | 1.29 | -0.57 | 3.21 | 3.50 | 3.30 | 1.357 | 1.230 | 122.16 | 24.2 |
| 9.9 | 0.36 | 1.04 | -0.84 | 3.03 | 3.50 | 3.04 | 1.300 | 1.226 | 123.02 | 24.6 |
| 10.0 | 0.54 | 0.80 | -0.70 | 3.04 | 3.45 | 2.83 | 1.290 | 1.205 | 122.10 | 24.0 |
| 10.1 | 0.39 | 0.67 | -0.65 | 3.21 | 3.34 | 2.69 | 1.270 | 1.213 | 124.19 | 24.3 |
| 10.2 | 0.26 | 0.69 | -0.50 | 3.12 | 3.28 | 2.59 | 1.256 | 1.195 | 123.51 | 23.7 |
| 10.3 | 0.26 | 0.66 | -0.26 | 3.04 | 3.17 | 2.74 | 1.267 | 1.177 | 122.89 | 22.8 |
| 10.4 | 0.24 | 0.71 | -0.48 | 3.12 | 3.08 | 2.82 | 1.258 | 1.196 | 126.03 | 23.5 |
| 10.5 | 0.10 | 0.51 | -0.55 | 2.97 | 3.25 | 2.85 | 1.233 | 1.225 | 130.39 | 24.5 |
| 10.6 | 0.15 | 0.47 | -0.74 | 2.89 | 3.04 | 2.66 | 1.188 | 1.205 | 129.49 | 24.6 |
| 10.7 | 0.28 | 0.46 | -0.49 | 2.79 | 2.99 | 2.58 | 1.198 | 1.162 | 126.07 | 23.0 |
| 10.8 | 0.11 | 0.40 | -0.52 | 2.97 | 2.97 | 2.54 | 1.187 | 1.190 | 130.23 | 23.9 |
| 10.9 | 0.15 | 0.33 | -0.44 | 2.99 | 2.99 | 2.56 | 1.196 | 1.191 | 131.57 | 23.8 |
| 11.0 | -0.08 | 0.18 | -0.69 | 2.96 | 2.79 | 2.53 | 1.133 | 1.218 | 135.76 | 25.3 |
| 11.1 | -0.11 | 0.25 | -0.58 | 2.75 | 2.64 | 2.26 | 1.096 | 1.162 | 130.68 | 24.2 |
| 11.2 | -0.11 | 0.31 | -0.41 | 2.80 | 2.65 | 2.34 | 1.124 | 1.155 | 131.10 | 23.4 |
| 11.3 | -0.14 | 0.29 | -0.52 | 2.62 | 2.61 | 2.39 | 1.101 | 1.154 | 132.21 | 23.8 |
| 11.4 | -0.16 | 0.35 | -0.54 | 2.50 | 2.54 | 2.26 | 1.076 | 1.130 | 130.52 | 23.5 |
| 11.5 | -0.16 | 0.25 | -0.48 | 2.54 | 2.54 | 2.20 | 1.072 | 1.132 | 131.90 | 23.5 |
| 11.6 | -0.24 | 0.28 | -0.45 | 2.52 | 2.50 | 2.22 | 1.067 | 1.130 | 132.84 | 23.5 |
| 11.7 | -0.16 | 0.49 | -0.42 | 2.45 | 2.42 | 2.14 | 1.073 | 1.088 | 129.03 | 22.3 |
| 11.8 | -0.26 | 0.42 | -0.36 | 2.32 | 2.59 | 2.10 | 1.065 | 1.096 | 131.05 | 22.7 |
| 11.9 | -0.15 | 0.30 | -0.38 | 2.26 | 2.77 | 2.14 | 1.076 | 1.111 | 133.99 | 22.9 |
| 12.0 | -0.13 | 0.14 | -0.30 | 2.29 | 2.50 | 2.17 | 1.055 | 1.099 | 133.70 | 22.5 |
| 12.5 | -0.16 | 0.08 | -0.44 | 2.05 | 2.22 | 1.91 | 0.972 | 1.059 | 134.17 | 22.7 |
| 13.0 | -0.11 | -0.06 | -0.42 | 1.80 | 2.11 | 1.75 | 0.922 | 1.023 | 134.76 | 22.5 |
| 13.5 | -0.01 | -0.06 | -0.35 | 1.79 | 1.96 | 1.55 | 0.904 | 0.978 | 133.80 | 21.4 |
| 14.0 | -0.02 | 0.00 | -0.23 | 1.68 | 1.66 | 1.46 | 0.872 | 0.918 | 130.20 | 19.9 |
| 14.5 | -0.03 | 0.10 | -0.18 | 1.56 | 1.57 | 1.39 | 0.857 | 0.879 | 129.17 | 19.0 |
| 15.0 | -0.12 | 0.11 | -0.12 | 1.51 | 1.54 | 1.25 | 0.835 | 0.860 | 130.70 | 18.9 |
| 15.5 | 0.04 | 0.18 | -0.04 | 1.40 | 1.44 | 1.28 | 0.847 | 0.810 | 127.29 | 16.8 |
| 16.0 | 0.01 | 0.18 | -0.08 | 1.38 | 1.46 | 1.23 | 0.835 | 0.813 | 131.90 | 17.3 |
| 16.5 | -0.07 | 0.11 | -0.12 | 1.29 | 1.35 | 1.20 | 0.791 | 0.809 | 135.32 | 18.3 |
| 17.0 | -0.04 | 0.08 | -0.14 | 1.19 | 1.29 | 1.10 | 0.761 | 0.783 | 134.86 | 18.2 |
| 17.5 | 0.01 | 0.12 | -0.14 | 1.08 | 1.15 | 1.02 | 0.735 | 0.737 | 130.69 | 17.5 |
| 18.0 | 0.06 | 0.14 | -0.07 | 1.00 | 1.15 | 0.91 | 0.729 | 0.699 | 127.53 | 16.5 |
| 18.5 | 0.13 | 0.18 | -0.08 | 1.01 | 1.10 | 0.81 | 0.725 | 0.671 | 125.83 | 16.0 |
| 19.0 | 0.06 | 0.14 | 0.00 | 1.00 | 1.15 | 0.75 | 0.719 | 0.672 | 129.41 | 16.0 |
| 19.5 | 0.04 | 0.01 | 0.05 | 0.89 | 0.99 | 0.68 | 0.666 | 0.641 | 126.72 | 16.5 |
| 20.0 | 0.04 | 0.07 | 0.10 | 0.80 | 0.90 | 0.66 | 0.656 | 0.600 | 121.68 | 15.5 |
| 20.5 | 0.07 | 0.11 | 0.15 | 0.76 | 0.78 | 0.66 | 0.651 | 0.562 | 116.74 | 14.4 |
| 21.0 | 0.13 | 0.15 | 0.13 | 0.70 | 0.73 | 0.66 | 0.649 | 0.535 | 113.83 | 13.6 |
| 21.5 | 0.18 | 0.20 | 0.14 | 0.67 | 0.70 | 0.58 | 0.650 | 0.500 | 109.04 | 12.6 |
| 22.0 | 0.17 | 0.20 | 0.16 | 0.68 | 0.73 | 0.55 | 0.653 | 0.501 | 111.70 | 12.6 |
| 22.5 | 0.18 | 0.19 | 0.16 | 0.63 | 0.70 | 0.53 | 0.640 | 0.482 | 110.01 | 12.5 |
| 23.0 | 0.16 | 0.19 | 0.20 | 0.59 | 0.65 | 0.49 | 0.629 | 0.460 | 107.29 | 12.2 |
| 23.5 | 0.17 | 0.18 | 0.22 | 0.56 | 0.61 | 0.47 | 0.619 | 0.440 | 104.90 | 12.0 |
| 24.0 | 0.19 | 0.18 | 0.24 | 0.53 | 0.60 | 0.45 | 0.619 | 0.425 | 103.29 | 11.6 |

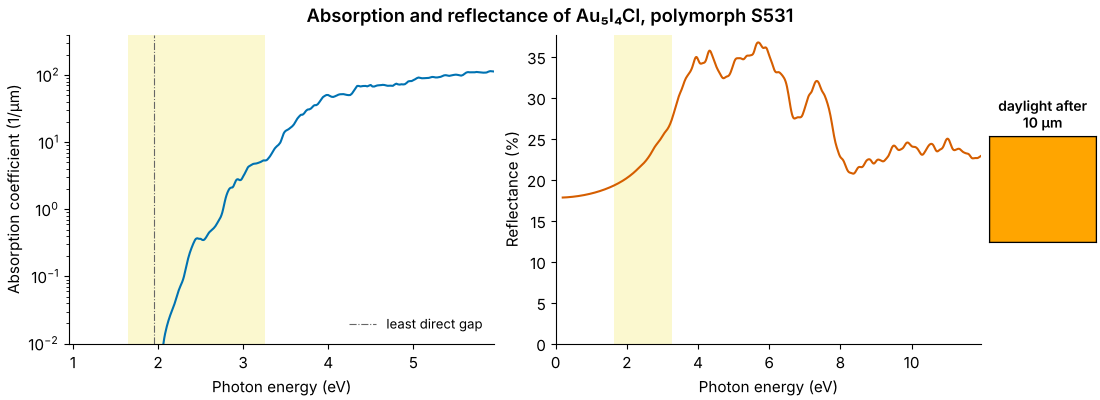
The absorption coefficient of the mean permittivity (left), and the reflectance face on as a mean over polarisations, smoothed by 0.05 eV (middle), moved up by 0.67 eV to HSE06's gap. Yellow marks the visible range. The square is the colour of daylight after 10 µm of the crystal, with no loss to reflection.

Daylight that has passed 10 µm of the crystal has the CIELAB coordinates L* 77, a* 32, b* 121, which is yellow. With no shift it has L* 3, a* 19, b* 5, which is dark purple-red. Daylight and the eye are the CIE's standards, D65 and the observer of 1931.

These are the most prominent peaks of the mean ε₂ between bands below 12 eV, after smoothing by 0.1 eV. The shares are those of the transitions within 0.25 eV of each, by the shells on which they start and end.

| Energy (eV) | ε₂ | Largest shares |
| --- | --- | --- |
| 5.06 | 9.13 | Au d → I p 16%, Au d → Au s 11% and Au d → Au p 11% |

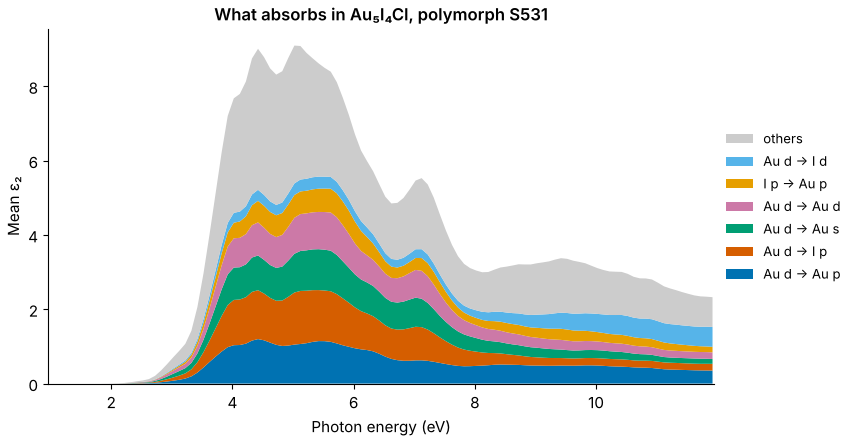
The mean ε₂, moved up by 0.67 eV to HSE06's gap, smoothed by 0.1 eV and split by the shells on which its transitions start and end. The shares are those at the coarser mesh's points, by the states' weights in the atoms' spheres.

#### Energy loss and films

A fast electron loses energy in proportion to −Im(1/ε), which peaks at a plasmon, where ε₁ passes through zero. A peak at which ε₁ stays far from zero comes from transitions between bands, and the main plasmon can lie above the range shown. Local fields, which are left out, move such peaks, and transitions above 30 eV count here only by their static part. The curve is highest near the end of its range, and isn't reliable there, since local fields can damp such a rise strongly and the calculated bands are running out.

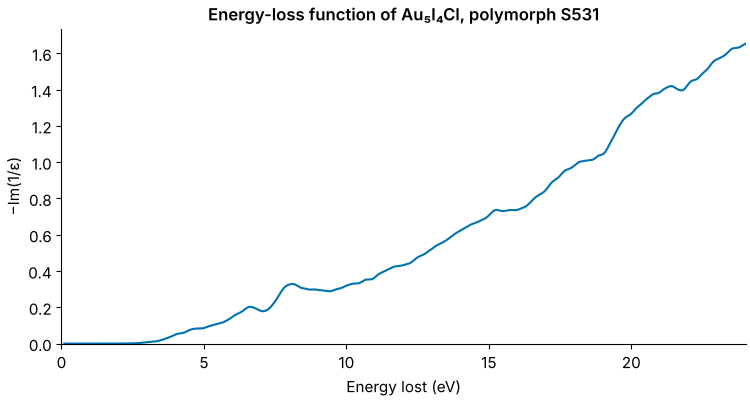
The loss function of the mean permittivity, as fast electrons would see it at small angles, moved up by 0.67 eV to HSE06's gap, smoothed by 0.1 eV.

A free-standing film of thickness d passes the share |(1 − r²) e^(iδ) / (1 − r² e^(2iδ))|² of the light, with r = (√ε − 1)/(√ε + 1) and δ = 2π √ε d/λ. The table gives it in %, for the mean permittivity.

| Wavelength (nm) | 50 nm | 200 nm | 1000 nm |
| --- | --- | --- | --- |
| 193 | 0.5 | 0.0 | 0.0 |
| 248 | 0.9 | 0.0 | 0.0 |
| 355 | 32.7 | 2.8 | 0.0 |
| 405 | 44.3 | 29.2 | 0.7 |
| 486 | 41.1 | 47.4 | 31.4 |
| 589 | 44.0 | 69.7 | 96.5 |
| 656 | 47.2 | 46.7 | 97.9 |
| 1064 | 66.3 | 96.7 | 60.1 |
| 1550 | 79.9 | 53.1 | 72.1 |
| 2500 | 91.0 | 51.2 | 99.4 |

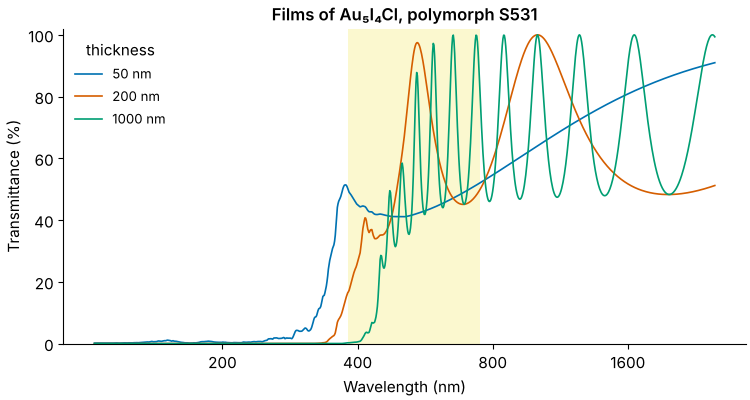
The transmittance of free-standing films of fine grains, with their interference fringes, moved up by 0.67 eV to HSE06's gap. Yellow marks the visible range.

#### Refractive index

Under the gap the principal indices are the roots of the tensor's eigenvalues, and the birefringence is the greatest less the least. The lattice's part, which lowers the index in the infrared, is left out.

| Wavelength (nm) | Least | Middle | Greatest | Mean | Birefringence |
| --- | --- | --- | --- | --- | --- |
| 1064 | 2.424 | 2.552 | 2.554 | 2.510 | 0.130 |
| 1550 | 2.397 | 2.524 | 2.527 | 2.483 | 0.130 |
| 2500 | 2.383 | 2.509 | 2.513 | 2.468 | 0.131 |
| 5000 | 2.376 | 2.501 | 2.507 | 2.462 | 0.131 |

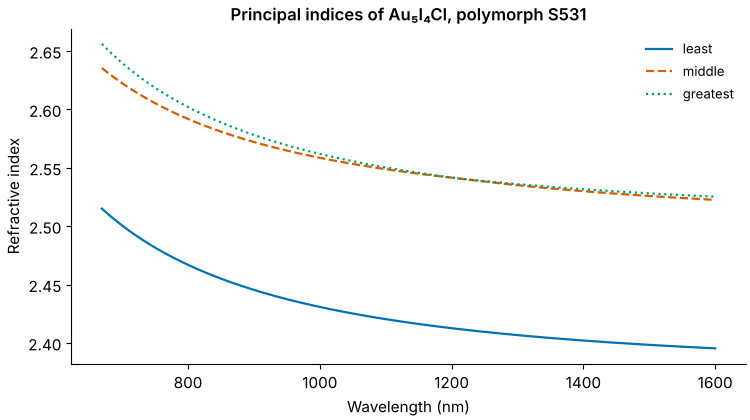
The three principal refractive indices where the crystal doesn't absorb by direct transitions, moved up by 0.67 eV to HSE06's gap. The lattice's part is left out.

Up to 1.46 eV the mean permittivity fits Sellmeier's form n² = 2.8203 + 3.2329 λ²/(λ² − 0.08138), with λ in µm, and misses by 3.8e-05 as a root mean square. From it come the group index, n − λ dn/dλ, and the dispersion of the group velocity, λ³/(2πc²) d²n/dλ². The lattice's part, which turns the dispersion negative in the infrared, is left out.

| Wavelength (nm) | Index | Group index | Dispersion (fs²/mm) |
| --- | --- | --- | --- |
| 1064 | 2.511 | 2.618 | 661 |
| 1550 | 2.483 | 2.530 | 405 |
| 2500 | 2.469 | 2.486 | 236 |

#### Excitons

The gap is indirect, so this is the exciton between the two band edges, and not the one that light makes directly. The band structure's run gave the edges' curvatures along x, y and z, as inverse masses in units of the free electron's: 3.801, 2.016, 0.010 for holes and 1.559, 0.908, 0.052 for electrons. Their means are 1.942 and 0.840, so the reduced mass is μ = 1/(1.942 + 0.840) = 0.359. With the electronic permittivity ε = 6.05, the hydrogen model binds an exciton by 13.606 eV × μ/ε² = 133 meV, at a radius of 0.529 Å × ε/μ = 8.9 Å. The model leaves out the masses' anisotropy, and the lattice's own screening, which would lower the binding. kT at 300 K is 25.9 meV.

#### As a solar absorber

A film of thickness d with a mirror behind it absorbs the share 1 − exp(−2αd) of each energy in the standard spectrum AM1.5G (ASTM G173, 1000 W/m²), which gives its short-circuit current J. Its dark current is taken as the emission of a perfect absorber with its gap of 1.7588 eV, without spin–orbit coupling, at 300 K: J₀ = 2πq (kT)³ (x² + 2x + 2) exp(−x)/(h³c²) = 3.70e-24 mA/cm², with q the electron's charge and x the gap over kT. So a weak edge lowers the current, and isn't allowed to raise the open-circuit voltage, V = kT ln(J/J₀ + 1)/q. The efficiency is the greatest power on the diode's curve, J × V × the fill factor, over the sunlight's. All the sunlight above the gap would give 20.8 mA/cm² and 28.0%, which is Shockley and Queisser's limit. Defects, reflection and transport are left out.

| Thickness (nm) | J (mA/cm²) | Share of the light above the gap (%) | V (V) | Fill factor | Efficiency (%) |
| --- | --- | --- | --- | --- | --- |
| 50 | 1.51 | 7 | 1.405 | 0.909 | 1.9 |
| 100 | 2.33 | 11 | 1.417 | 0.910 | 3.0 |
| 200 | 3.39 | 16 | 1.426 | 0.911 | 4.4 |
| 500 | 5.07 | 24 | 1.437 | 0.911 | 6.6 |
| 1000 | 6.54 | 31 | 1.443 | 0.911 | 8.6 |
| 2000 | 8.13 | 39 | 1.449 | 0.912 | 10.7 |
| 5000 | 10.01 | 48 | 1.454 | 0.912 | 13.3 |

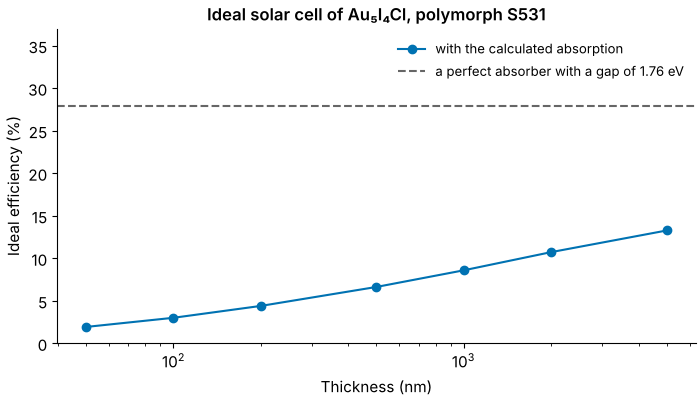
An ideal solar cell's efficiency against the film's thickness, with two passes of the light and a perfect absorber's dark current.

#### Error bars

Each value was found again from the coarser mesh's spectrum, and with the gap raised by its own error bar. Its error bar is the root of the sum of the two changes' squares. That covers the sampling of the Brillouin zone alone. The last column has each value with r²SCAN+rVV10's own gap, and so shows how much it hangs on the functional. Neither covers excitons, local fields or the lattice's motion.

|  | Finer mesh | Coarser mesh | Gap raised by its error bar | ± | With no shift |
| --- | --- | --- | --- | --- | --- |
| Mean electronic permittivity after the shift | 6.053 | 6.052 | 6.043 | 0.010 | 6.727 |
| Least principal permittivity | 5.637 | 5.626 | 5.628 | 0.015 | 6.262 |
| Greatest principal permittivity | 6.276 | 6.289 | 6.266 | 0.016 | 6.970 |
| Mean index at 1064 nm | 2.5099 | 2.5094 | 2.5075 | 0.0025 | 2.6739 |
| Birefringence at 1064 nm without local fields | 0.1303 | 0.1334 | 0.1301 | 0.0031 | 0.1472 |
| Energy at which absorption first reaches 1 per µm (eV) | 2.764 | 2.752 | 2.776 | 0.017 | 2.114 |
| Absorption 0.5 eV above the least direct gap (1/µm) | 0.37 | 0.28 | 0.37 | 0.08 | 0.27 |
| Absorption 1 eV above the least direct gap (1/µm) | 2.75 | 2.53 | 2.76 | 0.22 | 2.10 |
| Ideal solar efficiency of a 500 nm film (%) | 6.63 | 6.53 | 6.54 | 0.15 | 10.40 |
| Ideal solar efficiency of a 2 µm film (%) | 10.73 | 10.42 | 10.60 | 0.34 | 15.07 |
| Solar limit of a perfect absorber with the same gap (%) | 27.95 | 27.95 | 27.71 | 0.24 | 32.53 |
| Reflectance at 589 nm (%) | 20.53 | 20.50 | 20.47 | 0.06 | 24.66 |

The error bar of HSE06's gaps is the 0.0120 eV between its two meshes, and covers the mesh alone.

#### Limits

The least gap is 0.19 eV under the least direct one, and absorption between the two, which needs a phonon, is left out.

HSE06's own direct gap is as low as 1.92 eV at its few points, so the single shift's 1.95 eV is too high.

The shift rests on HSE06. Another hybrid can give another gap, which the error bars don't cover.

Tetrahedra give too little absorption just above a light band's edge, and that converges slowly with the mesh. So the onset may be too high, and any thin film's efficiency too low, by more than their error bars.

Local fields differ between the axes, so they can change the birefringence by far more than its error bar here. A self-consistent response to a field includes them, and this spectrum doesn't.



Further known sources of error: the limited number of empty bands; the mesh of k-points or wave vectors.

## Carrier masses of Au5I4Cl (S531)

The bands are VASP's, in r²SCAN, with a Hubbard U where the polymorph has one.

The values are those of state S531, which stands for the polymorph.

### The bands

The cell, in Å, is the one relaxed in r²SCAN+rVV10, with 20 atoms. Tensors below are in its Cartesian frame, directions in square brackets are the nearest short multiples of its vectors, within 8°, and k-points are fractions of its reciprocal vectors.

```
    2.9703    -3.0462     0.0000
    2.9703     3.0462     0.0000
    0.0000     0.0000    34.1001
```

The density was found in r²SCAN without spin–orbit coupling, in VASP, with plane waves to 500 eV on a 6×6×2 mesh. rVV10, which serves the forces, is left out.

VASP printed these iterations, with the energy, its change and the residuals:

```
       N       E                     dE             d eps       ncg     rms          rms(c)
DAV:   1    -0.710062754751E+03   -0.71006E+03   -0.74421E+00 11008   0.134E+01    0.899E+00
DAV:   2    -0.709943799916E+03    0.11895E+00   -0.77940E-01 13784   0.987E+00    0.896E+00
DAV:   3    -0.709947654409E+03   -0.38545E-02   -0.13038E-01 14104   0.168E+00    0.708E+00
DAV:   4    -0.709956536313E+03   -0.88819E-02   -0.46906E-02 13632   0.285E+00    0.934E-01
DAV:   5    -0.709945879971E+03    0.10656E-01   -0.18759E-02 12656   0.177E+00    0.420E-01
DAV:   6    -0.709945797678E+03    0.82294E-04   -0.97734E-03 15024   0.494E-01    0.218E-01
DAV:   7    -0.709945880492E+03   -0.82815E-04   -0.29561E-04  8328   0.159E-01    0.184E-01
DAV:   8    -0.709945812186E+03    0.68306E-04   -0.53629E-05  4672   0.135E-01    0.141E-01
DAV:   9    -0.709945796970E+03    0.15216E-04   -0.32843E-04  7272   0.143E-01    0.737E-02
DAV:  10    -0.709945807537E+03   -0.10567E-04   -0.70943E-05  4712   0.112E-01    0.531E-02
DAV:  11    -0.709945810870E+03   -0.33325E-05   -0.55516E-05  4600   0.830E-02    0.726E-02
DAV:  12    -0.709945813060E+03   -0.21909E-05   -0.44499E-05  4576   0.678E-02    0.254E-02
DAV:  13    -0.709945814366E+03   -0.13060E-05   -0.37193E-05  4576   0.540E-02
   1 F= -.70994581E+03 E0= -.70994581E+03  d E =-.128443E-45
```

Transport needs the bands' slopes within a few kT of each edge, which a uniform mesh smooths over where a valley is narrow. So the levels were found on a 10×10×2 mesh, and its spacing was then halved, up to three times, wherever a band bends sharply near an edge. That gave 98 distinct k-points, 62 of them on the uniform mesh. 8 valence and 10 conduction bands come within 1.2 eV of the edges, and BoltzTraP2 fitted each by a Fourier series that reaches 126 Å in real space. The density, the levels and the fit took 1599 s on 16 CPUs (AMD EPYC).

These are the levels in eV that VASP returned at the 96 k-points that come nearest to either edge, with the nearest first. V1 is the highest valence level and C1 the lowest conduction level.

| k | V3 | V2 | V1 | C1 | C2 | C3 |
| --- | --- | --- | --- | --- | --- | --- |
| (0, 0, 0.5) | 3.6780 | 3.8350 | 3.9101 | 5.2276 | 5.3840 | 6.1338 |
| (0, 0, 0.25) | 3.6783 | 3.8351 | 3.9101 | 5.2221 | 5.3954 | 6.0307 |
| (0, 0, 0) | 3.6786 | 3.8351 | 3.9100 | 5.2172 | 5.4067 | 5.9855 |
| (0.1, 0.5, 0) | 2.6917 | 2.6942 | 2.8390 | 4.9945 | 5.1745 | 5.6970 |
| (0.1, 0.5, 0.5) | 2.6904 | 2.6948 | 2.8390 | 4.9957 | 5.1712 | 5.6960 |
| (0.05, 0.5, 0.5) | 2.7095 | 2.7227 | 2.8104 | 5.0012 | 5.0944 | 5.6930 |
| (0.05, 0.5, 0.25) | 2.7099 | 2.7225 | 2.8104 | 5.0016 | 5.0966 | 5.6684 |
| (0.05, 0.5, 0) | 2.7104 | 2.7223 | 2.8104 | 5.0019 | 5.0988 | 5.6576 |
| (0, 0.45, 0) | 2.7649 | 2.8106 | 2.8261 | 5.0102 | 5.1241 | 5.6604 |
| (0.15, 0.5, 0) | 2.6587 | 2.6685 | 2.8425 | 5.0127 | 5.2587 | 5.7301 |
| (0, 0.45, 0.25) | 2.7648 | 2.8108 | 2.8260 | 5.0131 | 5.1195 | 5.6498 |
| (0.15, 0.5, 0.25) | 2.6585 | 2.6685 | 2.8425 | 5.0133 | 5.2581 | 5.7148 |
| (0.15, 0.5, 0.5) | 2.6583 | 2.6685 | 2.8425 | 5.0138 | 5.2575 | 5.7031 |
| (0, 0.45, 0.5) | 2.7646 | 2.8110 | 2.8259 | 5.0162 | 5.1146 | 5.6481 |
| (0, 0.5, 0.5) | 2.7297 | 2.7380 | 2.7519 | 5.0268 | 5.0435 | 5.6866 |
| (0, 0.05, 0.5) | 3.6285 | 3.7806 | 3.8534 | 5.2544 | 5.4279 | 6.1847 |
| (0, 0.05, 0.25) | 3.6288 | 3.7807 | 3.8533 | 5.2493 | 5.4389 | 6.0773 |
| (0, 0.5, 0.25) | 2.7296 | 2.7380 | 2.7519 | 5.0283 | 5.0452 | 5.6650 |
| (0, 0.05, 0) | 3.6290 | 3.7807 | 3.8532 | 5.2446 | 5.4497 | 6.0329 |
| (0, 0.5, 0) | 2.7296 | 2.7380 | 2.7519 | 5.0298 | 5.0469 | 5.6476 |
| (0.15, −0.45, 0) | 2.7228 | 2.7773 | 2.8693 | 5.0352 | 5.3836 | 5.7266 |
| (0.15, −0.45, 0.25) | 2.7230 | 2.7774 | 2.8693 | 5.0356 | 5.3836 | 5.7059 |
| (0.15, −0.45, 0.5) | 2.7232 | 2.7775 | 2.8693 | 5.0361 | 5.3836 | 5.6914 |
| (0.05, −0.05, 0.25) | 3.6072 | 3.7308 | 3.8337 | 5.2604 | 5.4523 | 6.0982 |
| (0.05, −0.05, 0.5) | 3.6070 | 3.7307 | 3.8337 | 5.2654 | 5.4417 | 6.2043 |
| (0.05, −0.05, 0) | 3.6075 | 3.7308 | 3.8336 | 5.2557 | 5.4628 | 6.0546 |
| (0, 0.4, 0) | 2.8356 | 2.8991 | 2.9401 | 5.0481 | 5.2653 | 5.7251 |
| (0.2, 0.5, 0) | 2.6718 | 2.7197 | 2.8460 | 5.0481 | 5.3440 | 5.7144 |
| (0.2, 0.5, 0.25) | 2.6718 | 2.7198 | 2.8460 | 5.0483 | 5.3439 | 5.7083 |
| (0.2, 0.5, 0.5) | 2.6718 | 2.7199 | 2.8460 | 5.0484 | 5.3439 | 5.7029 |
| (0.05, 0.45, 0) | 2.7458 | 2.7917 | 2.8431 | 5.0498 | 5.0835 | 5.6553 |
| (0.05, 0.45, 0.25) | 2.7457 | 2.7916 | 2.8431 | 5.0507 | 5.0803 | 5.6652 |
| (0.05, 0.45, 0.5) | 2.7456 | 2.7916 | 2.8431 | 5.0519 | 5.0768 | 5.6789 |
| (0, 0.4, 0.5) | 2.8349 | 2.9000 | 2.9398 | 5.0562 | 5.2597 | 5.6327 |
| (0.4, 0.4, 0.5) | 3.0697 | 3.3923 | 3.4672 | 5.0652 | 5.4433 | 5.6398 |
| (0.4, 0.4, 0) | 3.0695 | 3.3924 | 3.4672 | 5.0655 | 5.4409 | 5.6382 |
| (0.1, −0.4, 0) | 2.8572 | 2.8706 | 2.9311 | 5.0826 | 5.4397 | 5.7038 |
| (0.1, −0.4, 0.5) | 2.8575 | 2.8703 | 2.9312 | 5.0837 | 5.4414 | 5.6750 |
| (0.25, 0.5, 0) | 2.7268 | 2.8708 | 2.8952 | 5.0869 | 5.4232 | 5.6797 |
| (0.25, 0.5, 0.25) | 2.7268 | 2.8708 | 2.8953 | 5.0869 | 5.4235 | 5.6751 |
| (0.25, 0.5, 0.5) | 2.7268 | 2.8709 | 2.8953 | 5.0869 | 5.4238 | 5.6710 |
| (0.2, −0.45, 0.5) | 2.7107 | 2.8514 | 2.8965 | 5.0903 | 5.4759 | 5.6964 |
| (0.2, −0.45, 0) | 2.7104 | 2.8515 | 2.8964 | 5.0904 | 5.4752 | 5.7057 |
| (0.2, −0.45, 0.25) | 2.7106 | 2.8515 | 2.8965 | 5.0904 | 5.4756 | 5.7009 |
| (0.2, 0.45, 0) | 2.6908 | 2.7612 | 2.9109 | 5.0997 | 5.2517 | 5.7433 |
| (0.2, 0.45, 0.25) | 2.6906 | 2.7612 | 2.9110 | 5.0999 | 5.2516 | 5.7407 |
| (0.2, 0.45, 0.5) | 2.6904 | 2.7612 | 2.9110 | 5.1001 | 5.2515 | 5.7382 |
| (0.1, 0.4, 0) | 2.7788 | 2.8528 | 2.9341 | 5.1076 | 5.2179 | 5.7611 |
| (0.1, 0.4, 0.5) | 2.7785 | 2.8528 | 2.9341 | 5.1115 | 5.2118 | 5.7542 |
| (0.25, 0.45, 0) | 2.6901 | 2.9079 | 3.0060 | 5.1138 | 5.3233 | 5.7163 |
| (0.25, 0.45, 0.25) | 2.6899 | 2.9079 | 3.0060 | 5.1138 | 5.3233 | 5.7156 |
| (0.25, 0.45, 0.5) | 2.6897 | 2.9078 | 3.0061 | 5.1138 | 5.3233 | 5.7150 |
| (0.3, 0.5, 0.5) | 2.8800 | 3.0117 | 3.0724 | 5.1156 | 5.4921 | 5.6586 |
| (0.3, 0.5, 0) | 2.8801 | 3.0117 | 3.0724 | 5.1157 | 5.4895 | 5.6626 |
| (0, 0.1, 0.5) | 3.5007 | 3.6436 | 3.7257 | 5.3229 | 5.5394 | 6.2649 |
| (0, 0.1, 0) | 3.5008 | 3.6442 | 3.7253 | 5.3159 | 5.5560 | 6.1471 |
| (0.3, 0.4, 0) | 2.7956 | 3.2270 | 3.2815 | 5.1777 | 5.3210 | 5.7588 |
| (0.3, 0.4, 0.5) | 2.7961 | 3.2270 | 3.2815 | 5.1777 | 5.3208 | 5.7589 |
| (0.4, 0.5, 0) | 3.2718 | 3.3042 | 3.4827 | 5.1850 | 5.5854 | 5.6693 |
| (0.4, 0.5, 0.5) | 3.2718 | 3.3041 | 3.4826 | 5.1861 | 5.5738 | 5.6563 |
| (0.2, 0.4, 0.5) | 2.7798 | 2.9398 | 3.0015 | 5.2079 | 5.2451 | 5.8023 |
| (0.2, 0.4, 0) | 2.7798 | 2.9399 | 3.0014 | 5.2080 | 5.2447 | 5.8023 |
| (0.5, 0.5, 0.5) | 3.4356 | 3.4677 | 3.6687 | 5.4752 | 5.5483 | 5.6741 |
| (0.5, 0.5, 0) | 3.4356 | 3.4677 | 3.6686 | 5.4739 | 5.5448 | 5.6647 |
| (0.2, −0.4, 0.5) | 2.8509 | 2.9003 | 3.0743 | 5.2205 | 5.6143 | 5.7468 |
| (0.2, −0.4, 0) | 2.8507 | 2.9005 | 3.0743 | 5.2207 | 5.6084 | 5.7580 |
| (0.1, −0.1, 0.5) | 3.4466 | 3.5206 | 3.6604 | 5.3585 | 5.5828 | 6.3287 |
| (0.1, −0.1, 0) | 3.4469 | 3.5207 | 3.6603 | 5.3520 | 5.5974 | 6.2077 |
| (0.4, −0.4, 0) | 3.0185 | 3.0879 | 3.6313 | 5.5412 | 5.6027 | 5.6253 |
| (0.4, −0.4, 0.5) | 3.0186 | 3.0878 | 3.6313 | 5.5425 | 5.6034 | 5.6279 |
| (0.3, 0.3, 0) | 2.9202 | 3.2310 | 3.4202 | 5.2682 | 5.4390 | 5.8410 |
| (0.3, 0.3, 0.5) | 2.9203 | 3.2311 | 3.4202 | 5.2683 | 5.4388 | 5.8437 |
| (0.2, 0.3, 0.5) | 2.9624 | 3.1000 | 3.2491 | 5.2802 | 5.6555 | 5.9899 |
| (0.2, 0.3, 0) | 2.9622 | 3.1002 | 3.2490 | 5.2804 | 5.6551 | 5.9850 |
| (0.1, 0.3, 0) | 3.0067 | 3.0564 | 3.1080 | 5.2942 | 5.7205 | 5.7641 |
| (0.1, 0.3, 0.5) | 3.0068 | 3.0561 | 3.1081 | 5.2944 | 5.7194 | 5.7659 |
| (0, 0.3, 0.5) | 3.0005 | 3.1119 | 3.1939 | 5.3261 | 5.5804 | 5.8303 |
| (0, 0.3, 0) | 3.0006 | 3.1116 | 3.1940 | 5.3286 | 5.5797 | 5.8081 |
| (0.3, −0.3, 0) | 2.9833 | 3.1789 | 3.4962 | 5.7157 | 5.7679 | 5.8670 |
| (0.3, −0.3, 0.5) | 2.9837 | 3.1789 | 3.4962 | 5.7155 | 5.7692 | 5.8680 |
| (0.1, 0.1, 0) | 3.3647 | 3.4592 | 3.4953 | 5.4457 | 5.6860 | 6.3016 |
| (0.1, 0.1, 0.5) | 3.3639 | 3.4598 | 3.4953 | 5.4485 | 5.6800 | 6.3350 |
| (0.3, −0.4, 0.5) | 2.8780 | 2.9967 | 3.4302 | 5.4176 | 5.6906 | 5.7126 |
| (0.3, −0.4, 0) | 2.8778 | 2.9969 | 3.4302 | 5.4180 | 5.6915 | 5.7137 |
| (0, 0.2, 0.5) | 3.2050 | 3.3492 | 3.4563 | 5.4917 | 5.6875 | 6.2068 |
| (0, 0.2, 0) | 3.2046 | 3.3496 | 3.4561 | 5.4925 | 5.6858 | 6.2020 |
| (0.1, −0.2, 0.5) | 3.2312 | 3.3342 | 3.4358 | 5.4920 | 5.7537 | 6.2065 |
| (0.1, −0.2, 0) | 3.2308 | 3.3346 | 3.4356 | 5.4923 | 5.7531 | 6.2060 |
| (0.1, −0.3, 0.5) | 3.0562 | 3.1268 | 3.1606 | 5.4547 | 5.5887 | 5.9495 |
| (0.1, −0.3, 0) | 3.0564 | 3.1267 | 3.1605 | 5.4578 | 5.5822 | 5.9752 |
| (0.2, 0.2, 0.5) | 3.0942 | 3.1037 | 3.3071 | 5.4702 | 5.7345 | 6.2276 |
| (0.2, 0.2, 0) | 3.0936 | 3.1037 | 3.3073 | 5.4703 | 5.7342 | 6.2271 |
| (0.2, −0.2, 0) | 3.1567 | 3.3367 | 3.3504 | 5.5843 | 5.8139 | 6.2874 |
| (0.2, −0.2, 0.5) | 3.1568 | 3.3366 | 3.3504 | 5.5844 | 5.8138 | 6.2876 |
| (0.2, −0.3, 0) | 3.0338 | 3.1632 | 3.3106 | 5.6634 | 5.6831 | 5.8768 |
| (0.2, −0.3, 0.5) | 3.0338 | 3.1632 | 3.3106 | 5.6635 | 5.6835 | 5.8754 |

BoltzTraP2 returned 3.9101 eV for the valence band's top and 4.9714 eV for the conduction band's bottom. Their difference is a gap of 1.061 eV, against 1.093 eV in the run that relaxed the cell, which had rVV10 and other settings. A semilocal gap is too narrow, and a hybrid functional widens it by mixing in exact exchange. In separate runs in our DFT code, the dielectric-dependent hybrid of r²SCAN made this state's gap 0.967 eV wider than r²SCAN did, so for transport the two sides were moved that much further apart. That matters only for carriers that heat excites across it, and leaves the masses as they are.

A series can swing between its points, so 40 further k-points beside the edges were calculated and kept out of the fit:

| k | V1 calculated | V1 fitted | C1 calculated | C1 fitted |
| --- | --- | --- | --- | --- |
| (0.007, −0.003, 0.021) | 3.9089 | 3.9088 | 5.2178 | 5.2179 |
| (0.005, 0.016, −0.056) | 3.9020 | 3.9021 | 5.2211 | 5.2212 |
| (−0.019, 0.01, 0.141) | 3.9018 | 3.9013 | 5.2230 | 5.2237 |
| (−0.035, 0.041, −0.113) | 3.8639 | 3.8630 | 5.2414 | 5.2423 |
| (0.007, −0.003, −0.479) | 3.9090 | 3.9089 | 5.2281 | 5.2282 |
| (0.005, 0.016, 0.444) | 3.9022 | 3.9022 | 5.2308 | 5.2308 |
| (−0.019, 0.01, −0.359) | 3.9019 | 3.9014 | 5.2294 | 5.2303 |
| (−0.035, 0.041, 0.387) | 3.8640 | 3.8630 | 5.2490 | 5.2500 |
| (0.007, 0.097, 0.021) | 3.7252 | 3.7247 | 5.3153 | 5.3136 |
| (0.005, 0.116, −0.056) | 3.6762 | 3.6745 | 5.3472 | 5.3504 |
| (−0.019, 0.11, 0.141) | 3.7110 | 3.7140 | 5.3264 | 5.3299 |
| (−0.035, 0.141, −0.113) | 3.6267 | 3.6356 | 5.3779 | 5.3868 |
| (0.007, 0.097, −0.479) | 3.7256 | 3.7251 | 5.3223 | 5.3205 |
| (0.005, 0.116, 0.444) | 3.6766 | 3.6748 | 5.3522 | 5.3554 |
| (−0.019, 0.11, −0.359) | 3.7112 | 3.7143 | 5.3304 | 5.3337 |
| (−0.035, 0.141, 0.387) | 3.6269 | 3.6357 | 5.3806 | 5.3889 |
| (0.007, 0.397, 0.021) | 2.9489 | 2.9469 | 5.0539 | 5.0568 |
| (0.005, 0.416, −0.056) | 2.9046 | 2.9038 | 5.0309 | 5.0312 |
| (−0.019, 0.41, 0.141) | 2.9086 | 2.9179 | 5.0331 | 5.0245 |
| (−0.035, 0.441, −0.113) | 2.8546 | 2.8566 | 4.9996 | 4.9852 |
| (0.007, 0.497, 0.021) | 2.7560 | 2.7540 | 5.0293 | 5.0292 |
| (0.005, −0.484, −0.056) | 2.7705 | 2.7628 | 5.0173 | 5.0233 |
| (−0.019, −0.49, 0.141) | 2.7716 | 2.7670 | 5.0281 | 5.0266 |
| (−0.035, −0.459, −0.113) | 2.8219 | 2.8192 | 5.0389 | 5.0384 |
| (0.007, 0.497, −0.479) | 2.7560 | 2.7540 | 5.0262 | 5.0264 |
| (0.005, −0.484, 0.444) | 2.7706 | 2.7628 | 5.0173 | 5.0220 |
| (−0.019, −0.49, −0.359) | 2.7716 | 2.7670 | 5.0257 | 5.0255 |
| (−0.035, −0.459, 0.387) | 2.8219 | 2.8191 | 5.0404 | 5.0399 |
| (0.107, 0.497, 0.021) | 2.8398 | 2.8399 | 4.9975 | 4.9985 |
| (0.105, −0.484, −0.056) | 2.8474 | 2.8414 | 4.9893 | 4.9850 |
| (0.081, −0.49, 0.141) | 2.8365 | 2.8364 | 4.9886 | 4.9838 |
| (0.065, −0.459, −0.113) | 2.8531 | 2.8461 | 4.9876 | 4.9719 |
| (0.107, 0.497, −0.479) | 2.8398 | 2.8399 | 4.9986 | 4.9998 |
| (0.105, −0.484, 0.444) | 2.8474 | 2.8414 | 4.9915 | 4.9862 |
| (0.081, −0.49, −0.359) | 2.8365 | 2.8363 | 4.9898 | 4.9843 |
| (0.065, −0.459, 0.387) | 2.8531 | 2.8461 | 4.9912 | 4.9731 |
| (−0.493, 0.497, 0.021) | 3.6682 | 3.6675 | 5.4686 | 5.4718 |
| (−0.495, −0.484, −0.056) | 3.6602 | 3.6616 | 5.4047 | 5.4545 |
| (0.481, −0.49, 0.141) | 3.6662 | 3.6603 | 5.4543 | 5.4597 |
| (0.465, −0.459, −0.113) | 3.6627 | 3.6321 | 5.4783 | 5.4289 |

Over all the bands, weighted by how near each level is to its edge, the root mean square miss is 6.2 meV. The series overshoots the calculated edges by 23 meV at most.

### Valleys and band edges

A valley is a minimum of a band's distance from the gap. Minima with a barrier of under 15 meV between them count as one valley, which is placed at a point of symmetry if it holds one, and its depth is that of its lowest point. These lie within 0.3 eV of their edge. Copies are those that symmetry makes, less any that are joined in that way, and more copies or bands hold more carriers at the same energy.

| Carriers | k | Depth (eV) | Copies | Bands |
| --- | --- | --- | --- | --- |
| holes | (0, 0, 0.5) | 0.000 | 1 | 1 |
| holes | (0, 0, 0) | 0.075 | 1 | 1 |
| holes | (0, 0, 0) | 0.232 | 1 | 1 |
| holes | (0.5, 0.5, 0.5) | 0.241 | 1 | 1 |
| holes | (0.369, −0.369, 0.5) | 0.267 | 2 | 1 |
| electrons | (−0.071, 0.464, 0) | 0.000 | 4 | 1 |
| electrons | (0, 0.5, 0.5) | 0.072 | 2 | 1 |
| electrons | (−0.381, −0.44, 0) | 0.082 | 2 | 1 |
| electrons | (0, 0, 0) | 0.246 | 1 | 1 |

The highest valence band is 1.16 eV wide among the calculated points, and the lowest conduction band 0.72 eV.

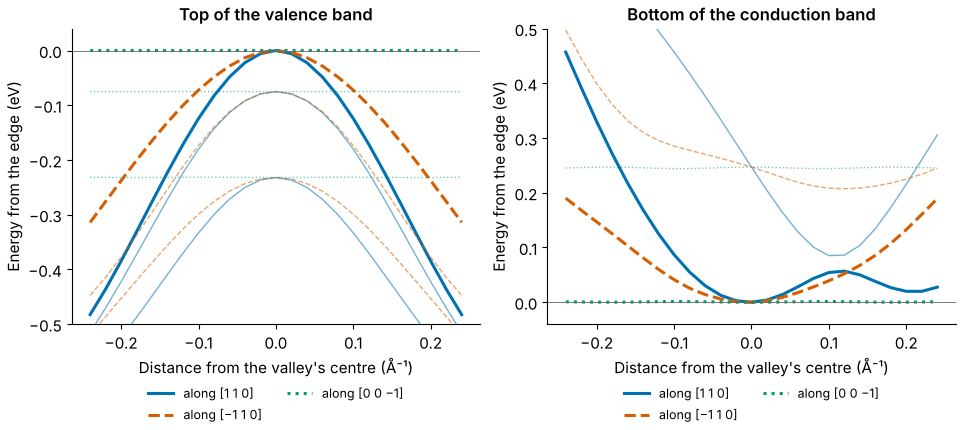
The interpolated bands of Au5I4Cl (S531) near each edge, in r²SCAN, along the three principal axes of that side's conductivity. Thick lines are the band at the edge, and thin ones any of the next three that come into view. The two panels have their own scales.

The band at the holes' edge, in eV from that edge, through k = (0, 0, 0.5):

| Distance (Å⁻¹) | Along [1 1 0] | Along [−1 1 0] | Along [0 0 −1] |
| --- | --- | --- | --- |
| −0.24 | −0.4827 | −0.3141 | 0.0000 |
| −0.22 | −0.4360 | −0.2759 | 0.0000 |
| −0.20 | −0.3849 | −0.2379 | 0.0000 |
| −0.18 | −0.3310 | −0.2006 | 0.0000 |
| −0.16 | −0.2763 | −0.1648 | 0.0000 |
| −0.14 | −0.2225 | −0.1311 | 0.0000 |
| −0.12 | −0.1714 | −0.1001 | −0.0001 |
| −0.10 | −0.1243 | −0.0723 | −0.0001 |
| −0.08 | −0.0828 | −0.0482 | −0.0001 |
| −0.06 | −0.0483 | −0.0283 | 0.0000 |
| −0.04 | −0.0221 | −0.0131 | 0.0000 |
| −0.02 | −0.0057 | −0.0034 | 0.0000 |
| 0.00 | 0.0000 | 0.0000 | 0.0000 |
| 0.02 | −0.0057 | −0.0034 | 0.0000 |
| 0.04 | −0.0221 | −0.0131 | 0.0000 |
| 0.06 | −0.0483 | −0.0283 | 0.0000 |
| 0.08 | −0.0828 | −0.0482 | −0.0001 |
| 0.10 | −0.1243 | −0.0723 | −0.0001 |
| 0.12 | −0.1714 | −0.1001 | −0.0001 |
| 0.14 | −0.2225 | −0.1311 | 0.0000 |
| 0.16 | −0.2763 | −0.1648 | 0.0000 |
| 0.18 | −0.3310 | −0.2006 | 0.0000 |
| 0.20 | −0.3849 | −0.2379 | 0.0000 |
| 0.22 | −0.4360 | −0.2759 | 0.0000 |
| 0.24 | −0.4827 | −0.3141 | 0.0000 |

Its rise is its mean move away from the gap at ±0.04 Å⁻¹, and a parabola has m/mₑ = 3.81 eV Å² × k² over that rise. These masses are the fitted series' at this one point, and the next section's average over all the warm carriers.

| Along | Rise (meV) | Mass (mₑ) |
| --- | --- | --- |
| [1 1 0] | 22.10 | 0.28 |
| [−1 1 0] | 13.10 | 0.47 |
| [0 0 −1] | 0.00 | flat |

The band at the electrons' edge, in eV from that edge, through k = (−0.071, 0.464, 0):

| Distance (Å⁻¹) | Along [1 1 0] | Along [−1 1 0] | Along [0 0 −1] |
| --- | --- | --- | --- |
| −0.24 | 0.4571 | 0.1902 | 0.0008 |
| −0.22 | 0.3924 | 0.1682 | 0.0004 |
| −0.20 | 0.3301 | 0.1468 | 0.0001 |
| −0.18 | 0.2715 | 0.1252 | 0.0000 |
| −0.16 | 0.2176 | 0.1032 | 0.0002 |
| −0.14 | 0.1686 | 0.0811 | 0.0006 |
| −0.12 | 0.1249 | 0.0600 | 0.0010 |
| −0.10 | 0.0869 | 0.0412 | 0.0012 |
| −0.08 | 0.0552 | 0.0256 | 0.0012 |
| −0.06 | 0.0303 | 0.0140 | 0.0009 |
| −0.04 | 0.0128 | 0.0060 | 0.0005 |
| −0.02 | 0.0028 | 0.0012 | 0.0001 |
| 0.00 | 0.0000 | 0.0000 | 0.0000 |
| 0.02 | 0.0041 | 0.0026 | 0.0001 |
| 0.04 | 0.0140 | 0.0088 | 0.0005 |
| 0.06 | 0.0282 | 0.0176 | 0.0009 |
| 0.08 | 0.0434 | 0.0279 | 0.0012 |
| 0.10 | 0.0543 | 0.0392 | 0.0012 |
| 0.12 | 0.0568 | 0.0521 | 0.0010 |
| 0.14 | 0.0500 | 0.0673 | 0.0006 |
| 0.16 | 0.0380 | 0.0857 | 0.0002 |
| 0.18 | 0.0266 | 0.1075 | 0.0000 |
| 0.20 | 0.0199 | 0.1327 | 0.0001 |
| 0.22 | 0.0199 | 0.1605 | 0.0004 |
| 0.24 | 0.0275 | 0.1892 | 0.0008 |

Its rises and masses are found in the same way. A rise that is smaller than the fit's miss gives only a rough mass.

| Along | Rise (meV) | Mass (mₑ) |
| --- | --- | --- |
| [1 1 0] | 13.40 | 0.45 |
| [−1 1 0] | 7.40 | 0.82 |
| [0 0 −1] | 0.50 | 12 |

### Effective masses

The mass that counts for conduction averages over every valley and band that the carriers occupy. With one time τ between collisions, σ = ne²τ/m, so the calculated σ/τ and n give the tensor 1/m without any knowledge of τ.

For holes at 300 K, BoltzTraP2 returned these densities and conductivities, with σ/τ in 10¹⁶ S/(m s):

| Fermi level into the band (eV) | Holes per cm³ | xx | xy | xz | yy | yz | zz |
| --- | --- | --- | --- | --- | --- | --- | --- |
| −0.180 | 1.20×10¹⁶ | 0.1097 | 0.0000 | 0.0000 | 0.0626 | 0.0000 | 0.0000 |
| −0.160 | 2.60×10¹⁶ | 0.2376 | 0.0000 | 0.0000 | 0.1355 | 0.0000 | 0.0000 |
| −0.140 | 5.62×10¹⁶ | 0.5143 | 0.0000 | 0.0000 | 0.2934 | 0.0000 | 0.0000 |
| −0.120 | 1.22×10¹⁷ | 1.1121 | 0.0000 | 0.0000 | 0.6345 | 0.0000 | 0.0000 |
| −0.100 | 2.62×10¹⁷ | 2.3976 | 0.0000 | 0.0000 | 1.3679 | 0.0000 | 0.0000 |
| −0.080 | 5.63×10¹⁷ | 5.1375 | 0.0000 | 0.0000 | 2.9311 | 0.0000 | 0.0000 |
| −0.060 | 1.19×10¹⁸ | 10.8690 | 0.0000 | 0.0000 | 6.2015 | 0.0000 | 0.0001 |
| −0.040 | 2.47×10¹⁸ | 22.4242 | 0.0000 | 0.0000 | 12.7970 | 0.0000 | 0.0001 |
| −0.020 | 4.90×10¹⁸ | 44.2146 | 0.0000 | 0.0000 | 25.2476 | 0.0000 | 0.0002 |
| 0.000 | 9.11×10¹⁸ | 81.2537 | 0.0000 | 0.0000 | 46.4828 | 0.0000 | 0.0003 |
| +0.020 | 1.56×10¹⁹ | 136.6150 | 0.0000 | 0.0000 | 78.5393 | 0.0000 | 0.0005 |
| +0.040 | 2.46×10¹⁹ | 210.0820 | 0.0000 | 0.0000 | 122.0620 | 0.0000 | 0.0008 |
| +0.060 | 3.63×10¹⁹ | 300.0510 | 0.0000 | 0.0000 | 177.4160 | 0.0000 | 0.0011 |
| +0.080 | 5.07×10¹⁹ | 405.1790 | 0.0000 | 0.0000 | 245.0130 | 0.0000 | 0.0015 |
| +0.100 | 6.78×10¹⁹ | 523.2580 | 0.0000 | 0.0000 | 323.7530 | 0.0000 | 0.0019 |
| +0.120 | 8.72×10¹⁹ | 650.5710 | 0.0000 | 0.0000 | 410.2930 | 0.0000 | 0.0024 |

Between those rows, the 1.0×10¹⁷ holes per cm³ of a net doping of 10¹⁷ have this σ/τ, in the same unit:

```
    0.9144     0.0000     0.0000
    0.0000     0.5217     0.0000
    0.0000     0.0000     0.0000
```

Dividing by ne²/mₑ = 0.2818, also in that unit, gives 1/m in 1/mₑ:

```
    3.245     0.000     0.000
    0.000     1.851     0.000
    0.000     0.000     0.000
```

Its principal masses are 0.31 along [1 1 0], 0.54 along [−1 1 0] and over 30 along [0 0 1]. The conductivity mass of grains side by side is their harmonic mean, 0.589 mₑ. The Fermi level lies 0.125 eV from the edge, inside the gap, where one parabolic band of free electrons would hold 1.98×10¹⁷ per cm³. The density-of-states mass is therefore (1.00×10¹⁷/1.98×10¹⁷)^(2/3) = 0.634 mₑ.

With four different tenths of the k-points left out of the fit, though never the two at the edges, the conductivity mass is 0.5918, 0.5899, 0.5893 and 0.5889. Its largest change, 0.0031 mₑ, is taken as the error from the sampling.

For electrons at 300 K, BoltzTraP2 returned these densities and conductivities, with σ/τ in 10¹⁶ S/(m s):

| Fermi level into the band (eV) | Electrons per cm³ | xx | xy | xz | yy | yz | zz |
| --- | --- | --- | --- | --- | --- | --- | --- |
| −0.228 | 1.44×10¹⁶ | 0.0670 | 0.0000 | 0.0000 | 0.0368 | 0.0000 | 0.0002 |
| −0.208 | 3.11×10¹⁶ | 0.1451 | 0.0000 | 0.0000 | 0.0797 | 0.0000 | 0.0004 |
| −0.188 | 6.75×10¹⁶ | 0.3146 | 0.0000 | 0.0000 | 0.1727 | 0.0000 | 0.0009 |
| −0.168 | 1.46×10¹⁷ | 0.6816 | 0.0000 | 0.0000 | 0.3742 | 0.0000 | 0.0020 |
| −0.148 | 3.17×10¹⁷ | 1.4761 | 0.0000 | 0.0000 | 0.8104 | 0.0000 | 0.0043 |
| −0.128 | 6.86×10¹⁷ | 3.1938 | 0.0000 | 0.0000 | 1.7534 | 0.0000 | 0.0093 |
| −0.108 | 1.48×10¹⁸ | 6.8955 | 0.0000 | 0.0000 | 3.7859 | 0.0000 | 0.0200 |
| −0.088 | 3.19×10¹⁸ | 14.8197 | 0.0000 | 0.0000 | 8.1375 | 0.0000 | 0.0429 |
| −0.068 | 6.80×10¹⁸ | 31.5473 | 0.0000 | 0.0000 | 17.3271 | 0.0000 | 0.0911 |
| −0.048 | 1.43×10¹⁹ | 65.8705 | 0.0000 | 0.0000 | 36.1976 | 0.0000 | 0.1891 |
| −0.028 | 2.90×10¹⁹ | 132.6210 | 0.0000 | 0.0000 | 72.9470 | 0.0000 | 0.3763 |
| −0.008 | 5.60×10¹⁹ | 251.3730 | 0.0000 | 0.0000 | 138.4330 | 0.0000 | 0.6984 |

Between those rows, the 1.0×10¹⁷ electrons per cm³ of a net doping of 10¹⁷ have this σ/τ, in the same unit:

```
    0.4661     0.0000     0.0000
    0.0000     0.2559     0.0000
    0.0000     0.0000     0.0014
```

Dividing by ne²/mₑ = 0.2818, also in that unit, gives 1/m in 1/mₑ:

```
    1.654     0.000     0.000
    0.000     0.908     0.000
    0.000     0.000     0.005
```

Its principal masses are 0.60 along [1 1 0], 1.1 along [−1 1 0] and over 30 along [0 0 1]. The conductivity mass of grains side by side is their harmonic mean, 1.17 mₑ. The Fermi level lies 0.178 eV from the edge, inside the gap, where one parabolic band of free electrons would hold 2.55×10¹⁶ per cm³. The density-of-states mass is therefore (1.00×10¹⁷/2.55×10¹⁶)^(2/3) = 2.49 mₑ.

With four different tenths of the k-points left out of the fit, though never the two at the edges, the conductivity mass is 1.167, 1.169, 1.173 and 1.169. Its largest change, 0.0040 mₑ, is taken as the error from the sampling. BoltzTraP2's four fits and sums, for both carriers, took 7 s on 4 CPUs (AMD EPYC).

Hotter carriers reach further from the edge, where a band is no longer a parabola and other valleys begin:

| Carriers | T (K) | Lightest | Middle | Heaviest | Conductivity mass | Density-of-states mass |
| --- | --- | --- | --- | --- | --- | --- |
| holes | 300 | 0.308 | 0.540 | over 30 | 0.589 | 0.634 |
| holes | 600 | 0.355 | 0.598 | over 30 | 0.668 | 0.599 |
| holes | 900 | 0.405 | 0.681 | over 30 | 0.762 | 0.629 |
| electrons | 300 | 0.605 | 1.10 | over 30 | 1.17 | 2.49 |
| electrons | 600 | 0.632 | 1.33 | over 30 | 1.28 | 2.29 |
| electrons | 900 | 0.643 | 1.52 | over 30 | 1.35 | 2.16 |

### The undoped crystal

A band holds carriers as N = 2(m kT/2πħ²)^(3/2) levels at its edge would, with m the density-of-states mass above. Heat then excites nᵢ = √(N_c N_v) exp(−E_g/2kT) of each kind. The gap is 1.061 + 0.967 = 2.028 eV, with the correction from the dielectric-dependent hybrid of r²SCAN, and is kept at its value for atoms at rest. Hybrids differ in how much exact exchange they mix in, and so in the gap. In the calculation of this polymorph's optics, HSE06 widens it by 1.759 − 1.087 = 0.672 eV. That would multiply nᵢ at 300 K by exp((0.967 − 0.672) eV/2kT), which is about 300, and shows how uncertain nᵢ is.

| T (K) | N_c (per cm³) | N_v (per cm³) | E_g/2kT | nᵢ (per cm³) | Fermi level above the valence top (eV) |
| --- | --- | --- | --- | --- | --- |
| 300 | 9.84×10¹⁹ | 1.27×10¹⁹ | 39.23 | 324 | 0.988 |
| 600 | 2.45×10²⁰ | 3.29×10¹⁹ | 19.61 | 2.72×10¹¹ | 0.962 |
| 900 | 4.14×10²⁰ | 6.51×10¹⁹ | 13.08 | 3.44×10¹⁴ | 0.942 |

### The Hall effect

With one kind of carrier alone, a Hall measurement gives n/r in place of the carriers' density n. With one time between collisions, the factor r is 1 for a single parabolic band, and departs from it where bands are warped or where light and heavy carriers conduct together. The sums were taken on a mesh of 125×125×15. For each carrier, S is the sum of v²(−∂f/∂E) along an axis, in 1/mₑ, and A is that of the slopes times the band's curvature in the plane of two axes, in 1/mₑ². For a field along axis 3, r₃ = A₁₂/(S₁S₂), and likewise for the others. None is given where the carriers would have to move along an axis with a mass over 3, since they would hop. A time that changes with energy would raise r. The fit and these sums took 5 s on 16 CPUs (AMD EPYC).

For holes, axes 1, 2 and 3 lie along [−1 −1 0], [−1 1 0] and [0 0 1].

| T (K) | Per cm³ | S₁ | S₂ | S₃ | A₂₃ | A₁₃ | A₁₂ | r₃ |
| --- | --- | --- | --- | --- | --- | --- | --- | --- |
| 300 | 10¹⁷ | 3.241 | 1.849 | 1.601×10⁻⁵ | 2.489×10⁻⁵ | 3.788×10⁻⁵ | 6.020 | 1.00 |
| 300 | 10¹⁹ | 3.152 | 1.806 | 1.326×10⁻⁵ | 1.820×10⁻⁵ | 2.559×10⁻⁵ | 5.710 | 1.00 |
| 300 | 10²⁰ | 2.594 | 1.650 | 9.926×10⁻⁶ | 8.360×10⁻⁶ | 1.163×10⁻⁵ | 4.253 | 0.99 |
| 600 | 10¹⁷ | 2.816 | 1.672 | 1.193×10⁻⁵ | 1.446×10⁻⁵ | 2.073×10⁻⁵ | 4.741 | 1.01 |
| 600 | 10¹⁹ | 2.768 | 1.652 | 1.154×10⁻⁵ | 1.344×10⁻⁵ | 1.910×10⁻⁵ | 4.598 | 1.01 |
| 600 | 10²⁰ | 2.455 | 1.501 | 1.093×10⁻⁵ | 1.148×10⁻⁵ | 1.807×10⁻⁵ | 3.646 | 0.99 |
| 900 | 10¹⁷ | 2.469 | 1.469 | 1.067×10⁻⁵ | 1.225×10⁻⁵ | 1.825×10⁻⁵ | 3.633 | 1.00 |
| 900 | 10¹⁹ | 2.443 | 1.454 | 1.056×10⁻⁵ | 1.202×10⁻⁵ | 1.796×10⁻⁵ | 3.549 | 1.00 |
| 900 | 10²⁰ | 2.252 | 1.337 | 1.004×10⁻⁵ | 1.129×10⁻⁵ | 1.755×10⁻⁵ | 2.929 | 0.97 |

For electrons, axes 1, 2 and 3 lie along [−1 −1 0], [−1 1 0] and [0 0 1].

| T (K) | Per cm³ | S₁ | S₂ | S₃ | A₂₃ | A₁₃ | A₁₂ | r₃ |
| --- | --- | --- | --- | --- | --- | --- | --- | --- |
| 300 | 10¹⁷ | 1.654 | 0.9078 | 0.004799 | 0.001821 | 0.01098 | 1.244 | 0.83 |
| 300 | 10¹⁹ | 1.643 | 0.9022 | 0.004728 | 0.001805 | 0.01080 | 1.221 | 0.82 |
| 300 | 10²⁰ | 1.553 | 0.8551 | 0.004161 | 0.001750 | 0.009450 | 1.038 | 0.78 |
| 600 | 10¹⁷ | 1.582 | 0.7541 | 0.003034 | 0.001723 | 0.007235 | 0.8095 | 0.68 |
| 600 | 10¹⁹ | 1.581 | 0.7516 | 0.003006 | 0.001722 | 0.007175 | 0.8026 | 0.68 |
| 600 | 10²⁰ | 1.575 | 0.7301 | 0.002761 | 0.001711 | 0.006664 | 0.7449 | 0.65 |
| 900 | 10¹⁷ | 1.555 | 0.6589 | 0.002241 | 0.001603 | 0.005378 | 0.6131 | 0.60 |
| 900 | 10¹⁹ | 1.555 | 0.6574 | 0.002226 | 0.001602 | 0.005346 | 0.6097 | 0.60 |
| 900 | 10²⁰ | 1.553 | 0.6437 | 0.002100 | 0.001587 | 0.005062 | 0.5801 | 0.58 |

### Limits

A mass's error bar is its largest change when a tenth of the k-points is left out of the fit. That covers the sampling alone, and not the functional or the model. Along [0 0 1] the holes' mass is over 3, so their motion that way would be by hopping, and band transport's values along it aren't to be believed. Along [0 0 1] the electrons' mass is over 3, so their motion that way would be by hopping, and band transport's values along it aren't to be believed. Spin–orbit coupling is left out of S531, though heavy elements make up much of a band edge in the run that relaxed the cell, so that side's mass is uncertain. No Boltzmann mobility is given. It would need the static permittivity and the elastic constants of this cell from DFT. Whether the crystal can be doped is a question for its defects.

## Thermoelectric transport in Au5I4Cl (S531)

The bands are VASP's, in r²SCAN, with a Hubbard U where the polymorph has one.

The values are those of state S531, which stands for the polymorph. The bands, and any rates of scattering, are those of the calculation of the carriers.

### From the bands alone

The Seebeck coefficient S is the mean entropy that a carrier takes with it, over its charge. It depends on how the time between collisions changes with energy, and not on its size, so with few carriers, all of one kind, the bands nearly settle it. Rigid bands are filled to each doping. Two simple models show how much it hangs on the scattering: one time for all carriers, and a rate in proportion to the density of states, as sound waves give. σ/τ is the conductivity for each second of that one time. A mean S is tr(σS)/tr σ, in which each direction counts by its conductivity, so off-diagonal terms can put it outside the three entries shown. The second model's rate can turn the sign of S, which is that model's doing and no prediction. Where heat excites about as many carriers as the doping gives, electrons and holes cancel in S, which then hangs on the gap and on the ratio of their times.

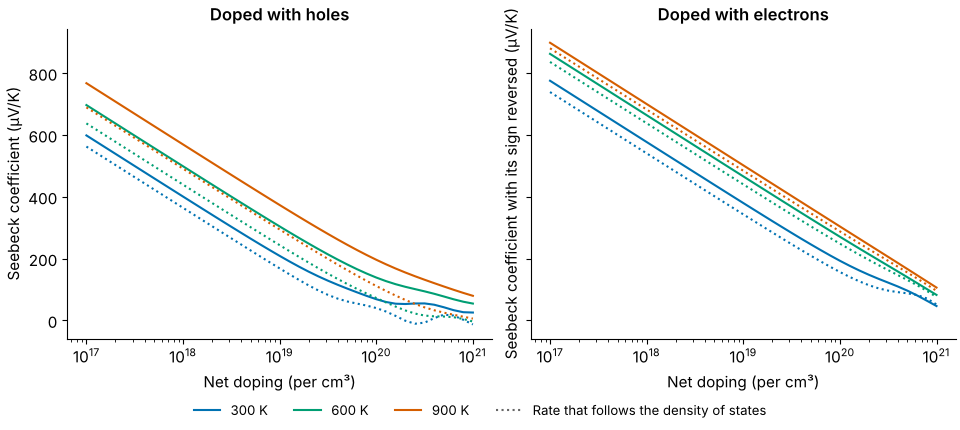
The Seebeck coefficient of Au5I4Cl (S531) from its bands alone, for grains side by side. Solid lines give every carrier the same time between collisions, and dotted ones a rate of scattering in proportion to the density of states.

With holes, BoltzTraP2's sums give the following, with S in μV/K:

| T (K) | Net doping per cm³ | Fermi level into the band (eV) | S xx | S yy | S zz | Mean S | Mean S in the second model | σ/τ (S/(m s)) |
| --- | --- | --- | --- | --- | --- | --- | --- | --- |
| 300 | 10¹⁷ | −0.125 | +597 | +601 | +557 | +599 | +563 | 4.79×10¹⁵ |
| 300 | 3×10¹⁷ | −0.096 | +503 | +506 | +463 | +504 | +468 | 1.44×10¹⁶ |
| 300 | 10¹⁸ | −0.065 | +399 | +403 | +360 | +401 | +364 | 4.78×10¹⁶ |
| 300 | 3×10¹⁸ | −0.034 | +306 | +310 | +270 | +307 | +270 | 1.42×10¹⁷ |
| 300 | 10¹⁹ | +0.003 | +207 | +212 | +182 | +209 | +168 | 4.66×10¹⁷ |
| 300 | 3×10¹⁹ | +0.050 | +129 | +137 | +124 | +132 | +85 | 1.33×10¹⁸ |
| 300 | 10²⁰ | +0.132 | +67 | +70 | +95 | +69 | +40 | 3.98×10¹⁸ |
| 300 | 3×10²⁰ | +0.255 | +62 | +44 | +35 | +55 | −9 | 9.97×10¹⁸ |
| 300 | 10²¹ | +0.433 | +19 | +38 | +18 | +25 | −13 | 2.49×10¹⁹ |
| 600 | 10¹⁷ | −0.300 | +696 | +699 | +696 | +697 | +638 | 4.22×10¹⁵ |
| 600 | 3×10¹⁷ | −0.243 | +601 | +604 | +602 | +602 | +543 | 1.26×10¹⁶ |
| 600 | 10¹⁸ | −0.180 | +498 | +501 | +499 | +499 | +439 | 4.21×10¹⁶ |
| 600 | 3×10¹⁸ | −0.122 | +404 | +407 | +406 | +405 | +345 | 1.26×10¹⁷ |
| 600 | 10¹⁹ | −0.056 | +303 | +306 | +309 | +304 | +243 | 4.15×10¹⁷ |
| 600 | 3×10¹⁹ | +0.013 | +217 | +218 | +229 | +218 | +155 | 1.21×10¹⁸ |
| 600 | 10²⁰ | +0.110 | +141 | +135 | +157 | +139 | +72 | 3.72×10¹⁸ |
| 600 | 3×10²⁰ | +0.234 | +100 | +88 | +75 | +96 | +17 | 9.60×10¹⁸ |
| 600 | 10²¹ | +0.417 | +44 | +72 | +58 | +54 | −4 | 2.42×10¹⁹ |
| 900 | 10¹⁷ | −0.502 | +768 | +767 | +776 | +768 | +689 | 3.70×10¹⁵ |
| 900 | 3×10¹⁷ | −0.417 | +673 | +673 | +687 | +673 | +595 | 1.11×10¹⁶ |
| 900 | 10¹⁸ | −0.323 | +570 | +569 | +584 | +569 | +491 | 3.70×10¹⁶ |
| 900 | 3×10¹⁸ | −0.237 | +476 | +475 | +491 | +475 | +397 | 1.11×10¹⁷ |
| 900 | 10¹⁹ | −0.141 | +374 | +373 | +390 | +373 | +294 | 3.66×10¹⁷ |
| 900 | 3×10¹⁹ | −0.049 | +284 | +283 | +302 | +284 | +203 | 1.08×10¹⁸ |
| 900 | 10²⁰ | +0.068 | +197 | +194 | +215 | +196 | +111 | 3.37×10¹⁸ |
| 900 | 3×10²⁰ | +0.202 | +134 | +135 | +153 | +134 | +45 | 8.91×10¹⁸ |
| 900 | 10²¹ | +0.395 | +68 | +98 | +217 | +80 | +6 | 2.29×10¹⁹ |

With four different tenths of the k-points left out of the fit, the mean S at 300 K and 10¹⁹ holes per cm³ is +209.1, +209.0, +208.8 and +208.8.

With electrons, BoltzTraP2's sums give the following, with S in μV/K:

| T (K) | Net doping per cm³ | Fermi level into the band (eV) | S xx | S yy | S zz | Mean S | Mean S in the second model | σ/τ (S/(m s)) |
| --- | --- | --- | --- | --- | --- | --- | --- | --- |
| 300 | 10¹⁷ | −0.178 | −778 | −772 | −746 | −776 | −739 | 2.41×10¹⁵ |
| 300 | 3×10¹⁷ | −0.150 | −683 | −677 | −651 | −681 | −644 | 7.23×10¹⁵ |
| 300 | 10¹⁸ | −0.119 | −580 | −573 | −547 | −577 | −541 | 2.41×10¹⁶ |
| 300 | 3×10¹⁸ | −0.090 | −485 | −479 | −453 | −483 | −446 | 7.22×10¹⁶ |
| 300 | 10¹⁹ | −0.058 | −382 | −375 | −349 | −380 | −343 | 2.39×10¹⁷ |
| 300 | 3×10¹⁹ | −0.027 | −290 | −282 | −256 | −288 | −251 | 7.09×10¹⁷ |
| 300 | 10²⁰ | +0.012 | −198 | −185 | −156 | −193 | −157 | 2.27×10¹⁸ |
| 300 | 3×10²⁰ | +0.062 | −134 | −107 | −73 | −125 | −98 | 6.41×10¹⁸ |
| 300 | 10²¹ | +0.165 | −50 | −37 | +15 | −46 | −52 | 2.16×10¹⁹ |
| 600 | 10¹⁷ | −0.404 | −871 | −846 | −805 | −863 | −836 | 2.20×10¹⁵ |
| 600 | 3×10¹⁷ | −0.347 | −776 | −751 | −711 | −768 | −742 | 6.59×10¹⁵ |
| 600 | 10¹⁸ | −0.284 | −672 | −647 | −607 | −664 | −638 | 2.20×10¹⁶ |
| 600 | 3×10¹⁸ | −0.227 | −578 | −553 | −512 | −570 | −544 | 6.59×10¹⁶ |
| 600 | 10¹⁹ | −0.165 | −474 | −449 | −409 | −466 | −440 | 2.19×10¹⁷ |
| 600 | 3×10¹⁹ | −0.106 | −380 | −355 | −314 | −372 | −347 | 6.56×10¹⁷ |
| 600 | 10²⁰ | −0.038 | −279 | −253 | −211 | −271 | −248 | 2.17×10¹⁸ |
| 600 | 3×10²⁰ | +0.036 | −189 | −163 | −118 | −181 | −166 | 6.40×10¹⁸ |
| 600 | 10²¹ | +0.162 | −87 | −69 | −40 | −82 | −76 | 2.04×10¹⁹ |
| 900 | 10¹⁷ | −0.646 | −906 | −882 | −861 | −899 | −881 | 2.08×10¹⁵ |
| 900 | 3×10¹⁷ | −0.561 | −811 | −787 | −766 | −804 | −786 | 6.25×10¹⁵ |
| 900 | 10¹⁸ | −0.467 | −707 | −684 | −663 | −700 | −682 | 2.08×10¹⁶ |
| 900 | 3×10¹⁸ | −0.382 | −613 | −589 | −568 | −606 | −588 | 6.24×10¹⁶ |
| 900 | 10¹⁹ | −0.288 | −509 | −485 | −465 | −502 | −484 | 2.08×10¹⁷ |
| 900 | 3×10¹⁹ | −0.201 | −414 | −391 | −371 | −407 | −390 | 6.23×10¹⁷ |
| 900 | 10²⁰ | −0.103 | −311 | −288 | −270 | −304 | −288 | 2.06×10¹⁸ |
| 900 | 3×10²⁰ | −0.002 | −216 | −194 | −185 | −210 | −197 | 6.10×10¹⁸ |
| 900 | 10²¹ | +0.149 | −110 | −95 | −147 | −106 | −96 | 1.91×10¹⁹ |

With four different tenths of the k-points left out of the fit, the mean S at 300 K and 10¹⁹ electrons per cm³ is −379.5, −380.0, −380.4 and −380.0.

### Limits

The error bar on a Seebeck coefficient from the bands alone is its largest change when a tenth of the k-points is left out of the fit. That covers the sampling alone, and not the functional or the model. Along [0 0 1] the holes' mass is over 3, so their motion that way would be by hopping, and band transport's values along it aren't to be believed. Along [0 0 1] the electrons' mass is over 3, so their motion that way would be by hopping, and band transport's values along it aren't to be believed. Spin–orbit coupling is left out of S531, though heavy elements make up much of a band edge in the run that relaxed the cell, so that side's mass is uncertain. No power factor is given. It would need the static permittivity and the elastic constants of this cell from DFT. The bands are taken as rigid, and as they are at 0 K. Whether the crystal can be doped so far, or survives these temperatures, isn't decided here.
